# Simulated properties of Li18ScAlCrGa2FeP12, polymorph F1 (part 2 of 3)

The nominal charges in Li18ScAlCrGa2FeP12 are Li +1, Sc +3, Al +3, Cr +3, Ga +3, Fe +3 and P -3. A structure search gave the polymorphs and their orderings their names. “The learned potential” is the interatomic potential of that search. PET-MAD and PET-OMat are open learned potentials, and are named wherever they're used. Our DFT code, like VASP, is a plane-wave DFT code. These logs supplement a report on the compound, whose other calculations supply the inputs that aren't derived here.

F1-1, one ordering of polymorph F1, as relaxed in r²SCAN+rVV10 with no U, in fractional coordinates:
C2; a 12.973, b 17.578, c 5.770, α 90.0, β 116.3, γ 90.0
Li 2b 0.500 0.111 0.500
Li 2a 0.500 0.110 0.000
Li 4c 0.244 0.948 0.752
Li 4c 0.750 0.113 0.251
Li 4c 0.258 0.779 0.759
Li 4c 0.261 0.779 0.263
Li 2b 0.500 0.779 0.500
Li 2a 0.500 0.781 0.000
Li 4c 0.745 0.113 0.739
Li 4c 0.755 0.949 0.753
Li 2b 0.500 0.450 0.500
Li 2a 0.500 0.450 0.000
Sc 2a 0.500 0.280 0.000
Al 2a 0.500 0.946 0.000
Cr 2a 0.500 0.615 0.000
Ga 2b 0.500 0.280 0.500
Ga 2b 0.500 0.947 0.500
Fe 2b 0.500 0.614 0.500
P 4c 0.618 0.022 0.364
P 4c 0.623 0.200 0.863
P 4c 0.382 0.871 0.133
P 4c 0.389 0.687 0.646
P 4c 0.888 0.042 0.129
P 4c 0.377 0.360 0.615
Li has 4 P at 2.50–2.69 Å; Sc has 4 P at 2.50 Å; Al has 4 P at 2.39 Å; Cr has 4 P at 2.29 Å; Ga has 4 P at 2.39–2.43 Å; Fe has 4 P at 2.34–2.35 Å.
By those neighbours, the Li polyhedra share corners and edges with one another and form a three-dimensional network; no two Sc share an anion; no two Al share an anion; no two Cr share an anion; no two Ga share an anion; no two Fe share an anion. All the bonds between cations and anions together form a three-dimensional network.

A calculation below may use another cell or other axes, or relax the structure again.

## Valence photoemission of Li18ScAlCrGa2FeP12, polymorph F1

An X-ray ejects a valence electron from close to a nucleus, where its orbital is much as in the free atom. So the spectrum is the density of filled states, with each element's s, p, d and f parts weighted by that atomic shell's cross-section: I(E) = Σ (σ/s) × D(E), with s the share that is explained below. The weights fall at different rates as the photons harden, so two photon energies tell the orbitals apart.

The states are from r²SCAN+U, at a cutoff of 500 eV, on the structure that r²SCAN+rVV10 relaxed, and are repeated in LAK, a meta-GGA of another design, for an error bar. Their energies are Kohn–Sham levels, which put localised bands at too small a binding energy. Spin–orbit splitting, satellites, lifetimes and the angle of emission are left out. Spectra are broadened to 0.6 eV at half height.

A cross-section is for a whole electron, while D(E) counts only the part of each state that lies inside the atoms' spheres. So each cross-section is divided by the share of the free atom's orbital that lies inside the same sphere. That is rough where the share is small, as for a cation's empty outer shells.

Nothing bound by more than 34 eV is shown.

Ordering of polymorph F1: F1-1, C2, 36 atoms, standing for orderings with 100% of the polymorph's weight at 300 K. Taken as metals: FeP, CrP, ScP.

Spins in F1-1 are parallel (ferromagnetic), the lowest order found in this cell; in FeP are parallel (ferromagnetic), as relaxed, which need not be the lowest order; in CrP are parallel (ferromagnetic), as relaxed, which need not be the lowest order. U − J is 2 eV on Cr (set by HSE06's moment) and 2.2 eV on Fe (set by HSE06's moment), in r²SCAN and LAK alike. The orbitals' filling isn't controlled, so a shell that can be filled in several ways need not be in the lowest, or in the same one in every run. There is no Hubbard U in FeP and CrP, since metals and phases without spin get none, so a comparison between a phase with it and one without mixes two methods, which ± leaves out.

For reference, Li3P, Li3GaP2, Li3AlP2, FeP, CrP and ScP are relaxed in the same way and put through the same calculation, but for the U. They made up the lowest mixture of competing phases at 0 K in the learned potential of the structure search. DFT may favour another mixture, so a sample that split could hold other phases, with other spectra.

The cross-sections are calculated for free atoms in their ground configurations, in the Hartree–Fock–Slater model, without relativity. For each electron of a shell l they are σ = (4π²αω/3)[l R(l − 1)² + (l + 1) R(l + 1)²]/(2l + 1), with R the radial dipole integral to the continuum. Each orbital is given the cross-section of the element's outermost shell of that kind. Where the filled s or p shell beneath is in the valence too, states within 6 eV of that deep band's peak are given the deep shell's cross-section instead. A d or f part with no such shell in the valence is mostly the neighbours' tails, and gets no weight.

| Shell | Level in the free atom (eV) | Barns per electron at 1.5 keV | Barns per electron at 6 keV | Radius set for the sphere (Å) | Share inside it |
| --- | --- | --- | --- | --- | --- |
| Li 2s | -5.5 | 10.7 | 0.123 | 1.28 | 0.203 |
| Li 2p | -3.5 | 0.0302 | 0.0000921 | 1.28 | 0.132 |
| Al 3s | -10.1 | 357 | 10.2 | 1.21 | 0.498 |
| Al 3p | -4.9 | 43.9 | 0.338 | 1.21 | 0.254 |
| P 3s | -17.1 | 743 | 24.1 | 1.1 | 0.687 |
| P 3p | -8.4 | 162 | 1.45 | 1.1 | 0.496 |
| Sc 4p | -3.3 | 49.7 | 0.668 | 1.45 | 0.0837 |
| Sc 3p | -39.2 | 1440 | 19 | 1.45 | 0.995 |
| Sc 3d | -7.2 | 56.9 | 0.169 | 1.45 | 0.907 |
| Cr 4s | -5.9 | 211 | 9.93 | 1.39 | 0.279 |
| Cr 4p | -3.2 | 46.3 | 0.737 | 1.39 | 0.0743 |
| Cr 3d | -6.5 | 173 | 0.605 | 1.39 | 0.927 |
| Fe 4s | -7.4 | 330 | 16.4 | 1.32 | 0.387 |
| Fe 3d | -13.1 | 379 | 1.48 | 1.32 | 0.974 |
| Ga 4s | -11.4 | 585 | 32.7 | 1.22 | 0.576 |
| Ga 4p | -4.9 | 236 | 5.33 | 1.22 | 0.267 |
| Ga 3d | -27.8 | 1440 | 7.24 | 1.22 | 0.994 |
| Fe 4p | -3.6 | 87.4 | 1.55 | 1.32 | 0.124 |
| Sc 4s | -5.9 | 209 | 8.92 | 1.45 | 0.264 |

### Li18ScAlCrGa2FeP12, polymorph F1, ordering F1-1

In r²SCAN+U, on a 5×3×3 mesh, the highest filled level is at 3.4228 eV. The settings and the last cycles are below, and then, as a sample of VASP's projections, those of the highest filled band of spin up at the first k-point. The atoms are 18 Li, 1 Al, 12 P, 1 Sc, 1 Cr, 1 Fe, 2 Ga, in that order.

```
ENCUT = 500
ISMEAR = 0
SIGMA = 0.03
ISPIN = 2
LDAU = True
LDAUL = -1 -1 -1 -1 2 2 -1
LDAUU = 0.0 0.0 0.0 0.0 2.0 2.2 0.0
METAGGA = R2SCAN
LORBIT = 1
RWIGS = 1.28 1.21 1.1 1.45 1.39 1.32 1.22

       N       E                     dE             d eps       ncg     rms          rms(c)
DAV:  25    -0.283436788614E+03   -0.95201E-04   -0.20318E-04 10480   0.995E-02    0.116E-01
DAV:  26    -0.283436803682E+03   -0.15068E-04   -0.11624E-04  8992   0.709E-02
   1 F= -.28343680E+03 E0= -.28343680E+03  d E =-.772814E-58  mag=     2.0000

band    93 # energy    3.04275308 # occ.  1.00000000
ion      s     py     pz     px    dxy    dyz    dz2    dxz  x2-y2  fy3x2   fxyz   fyz2    fz3   fxz2   fzx2    fx3    tot
    1  0.000  0.000  0.000  0.000  0.001  0.000  0.000  0.000  0.000  0.000  0.000  0.000  0.000  0.000  0.000  0.000  0.001
    2  0.000  0.000  0.003  0.000  0.001  0.001  0.000  0.000  0.000  0.000  0.000  0.000  0.000  0.000  0.000  0.000  0.005
    3  0.000  0.000  0.000  0.000  0.001  0.000  0.000  0.000  0.000  0.000  0.000  0.000  0.000  0.000  0.000  0.000  0.002
    4  0.000  0.000  0.000  0.000  0.001  0.000  0.000  0.000  0.000  0.000  0.000  0.000  0.000  0.000  0.000  0.000  0.002
    5  0.000  0.000  0.001  0.000  0.001  0.000  0.000  0.000  0.000  0.000  0.000  0.000  0.000  0.000  0.000  0.000  0.003
    6  0.000  0.000  0.000  0.000  0.001  0.000  0.000  0.000  0.000  0.000  0.000  0.000  0.000  0.000  0.000  0.000  0.002
    7  0.000  0.000  0.001  0.000  0.001  0.000  0.000  0.000  0.000  0.000  0.000  0.000  0.000  0.000  0.000  0.000  0.003
    8  0.000  0.000  0.000  0.001  0.002  0.000  0.000  0.000  0.000  0.000  0.000  0.000  0.000  0.000  0.000  0.000  0.004
    9  0.000  0.000  0.001  0.000  0.001  0.000  0.000  0.000  0.000  0.000  0.000  0.000  0.000  0.000  0.000  0.000  0.003
   10  0.000  0.000  0.001  0.000  0.001  0.000  0.000  0.000  0.000  0.000  0.000  0.000  0.000  0.000  0.000  0.000  0.003
   11  0.000  0.001  0.001  0.000  0.001  0.000  0.000  0.000  0.000  0.000  0.000  0.000  0.000  0.000  0.000  0.000  0.004
   12  0.000  0.000  0.000  0.000  0.001  0.000  0.000  0.000  0.000  0.000  0.000  0.000  0.000  0.000  0.000  0.000  0.002
   13  0.000  0.000  0.001  0.000  0.000  0.001  0.000  0.000  0.000  0.000  0.000  0.000  0.000  0.000  0.000  0.000  0.002
   14  0.000  0.000  0.000  0.000  0.001  0.001  0.000  0.000  0.000  0.000  0.000  0.000  0.000  0.000  0.000  0.000  0.002
   15  0.000  0.000  0.000  0.000  0.001  0.000  0.000  0.000  0.000  0.000  0.000  0.000  0.000  0.000  0.000  0.000  0.002
   16  0.000  0.001  0.001  0.000  0.001  0.000  0.000  0.000  0.000  0.000  0.000  0.000  0.000  0.000  0.000  0.000  0.004
   17  0.000  0.000  0.000  0.000  0.001  0.000  0.000  0.000  0.000  0.000  0.000  0.000  0.000  0.000  0.000  0.000  0.002
   18  0.000  0.000  0.001  0.000  0.001  0.000  0.000  0.000  0.000  0.000  0.000  0.000  0.000  0.000  0.000  0.000  0.003
   19  0.000  0.000  0.003  0.001  0.005  0.001  0.000  0.000  0.000  0.000  0.000  0.000  0.000  0.000  0.000  0.000  0.009
   20  0.000  0.000  0.038  0.003  0.000  0.000  0.000  0.000  0.000  0.000  0.000  0.000  0.000  0.000  0.000  0.000  0.041
   21  0.000  0.000  0.011  0.008  0.000  0.000  0.000  0.000  0.000  0.000  0.000  0.000  0.000  0.000  0.000  0.000  0.019
   22  0.000  0.001  0.027  0.013  0.000  0.000  0.000  0.000  0.000  0.000  0.000  0.000  0.000  0.000  0.000  0.000  0.042
   23  0.000  0.000  0.020  0.009  0.000  0.000  0.000  0.000  0.000  0.000  0.000  0.000  0.000  0.000  0.000  0.000  0.030
   24  0.000  0.000  0.020  0.009  0.000  0.000  0.000  0.000  0.000  0.000  0.000  0.000  0.000  0.000  0.000  0.000  0.030
   25  0.000  0.001  0.027  0.013  0.000  0.000  0.000  0.000  0.000  0.000  0.000  0.000  0.000  0.000  0.000  0.000  0.042
   26  0.000  0.000  0.020  0.005  0.000  0.000  0.000  0.000  0.000  0.000  0.000  0.000  0.000  0.000  0.000  0.000  0.026
   27  0.000  0.000  0.018  0.001  0.000  0.000  0.000  0.000  0.000  0.000  0.000  0.000  0.000  0.000  0.000  0.000  0.019
   28  0.000  0.000  0.018  0.001  0.000  0.000  0.000  0.000  0.000  0.000  0.000  0.000  0.000  0.000  0.000  0.000  0.019
   29  0.000  0.000  0.020  0.005  0.000  0.000  0.000  0.000  0.000  0.000  0.000  0.000  0.000  0.000  0.000  0.000  0.026
   30  0.000  0.000  0.011  0.008  0.000  0.000  0.000  0.000  0.000  0.000  0.000  0.000  0.000  0.000  0.000  0.000  0.019
   31  0.000  0.000  0.038  0.003  0.000  0.000  0.000  0.000  0.000  0.000  0.000  0.000  0.000  0.000  0.000  0.000  0.041
   32  0.000  0.000  0.001  0.000  0.034  0.009  0.000  0.000  0.000  0.000  0.000  0.000  0.000  0.000  0.000  0.000  0.044
   33  0.000  0.000  0.000  0.000  0.073  0.013  0.000  0.000  0.000  0.000  0.000  0.000  0.000  0.001  0.000  0.000  0.088
   34  0.000  0.000  0.005  0.002  0.021  0.003  0.000  0.000  0.000  0.000  0.000  0.000  0.000  0.000  0.000  0.000  0.032
   35  0.000  0.000  0.001  0.000  0.001  0.000  0.000  0.000  0.000  0.000  0.000  0.000  0.000  0.000  0.000  0.000  0.003
   36  0.000  0.000  0.004  0.001  0.003  0.001  0.000  0.000  0.000  0.000  0.000  0.000  0.000  0.000  0.000  0.000  0.009
tot    0.001  0.007  0.294  0.086  0.157  0.032  0.001  0.001  0.000  0.000  0.000  0.000  0.001  0.003  0.001  0.000  0.587
```

In LAK+U, on a 5×3×3 mesh, the highest filled level is at 3.4668 eV. The settings and the last cycles are below, and then, as a sample of VASP's projections, those of the highest filled band of spin up at the first k-point. The atoms are 18 Li, 1 Al, 12 P, 1 Sc, 1 Cr, 1 Fe, 2 Ga, in that order.

```
ENCUT = 500
ISMEAR = 0
SIGMA = 0.03
ISPIN = 2
LDAU = True
LDAUL = -1 -1 -1 -1 2 2 -1
LDAUU = 0.0 0.0 0.0 0.0 2.0 2.2 0.0
METAGGA = LAK
LORBIT = 1
RWIGS = 1.28 1.21 1.1 1.45 1.39 1.32 1.22

       N       E                     dE             d eps       ncg     rms          rms(c)
DAV:  23    -0.124007735427E+03    0.15839E-03   -0.11585E-04  8608   0.977E-02    0.193E-02
DAV:  24    -0.124007760497E+03   -0.25070E-04   -0.32616E-05  7688   0.874E-02
   1 F= -.12400776E+03 E0= -.12400776E+03  d E =-.575043E-12  mag=     2.0000

band    93 # energy    3.08872100 # occ.  1.00000000
ion      s     py     pz     px    dxy    dyz    dz2    dxz  x2-y2  fy3x2   fxyz   fyz2    fz3   fxz2   fzx2    fx3    tot
    1  0.000  0.000  0.000  0.000  0.001  0.000  0.000  0.000  0.000  0.000  0.000  0.000  0.000  0.000  0.000  0.000  0.002
    2  0.000  0.000  0.002  0.000  0.001  0.001  0.000  0.000  0.000  0.000  0.000  0.000  0.000  0.000  0.000  0.000  0.005
    3  0.000  0.000  0.000  0.000  0.001  0.000  0.000  0.000  0.000  0.000  0.000  0.000  0.000  0.000  0.000  0.000  0.002
    4  0.000  0.000  0.000  0.000  0.001  0.000  0.000  0.000  0.000  0.000  0.000  0.000  0.000  0.000  0.000  0.000  0.002
    5  0.000  0.000  0.001  0.000  0.001  0.000  0.000  0.000  0.000  0.000  0.000  0.000  0.000  0.000  0.000  0.000  0.003
    6  0.000  0.000  0.000  0.000  0.001  0.000  0.000  0.000  0.000  0.000  0.000  0.000  0.000  0.000  0.000  0.000  0.002
    7  0.000  0.000  0.001  0.000  0.001  0.000  0.000  0.000  0.000  0.000  0.000  0.000  0.000  0.000  0.000  0.000  0.003
    8  0.000  0.000  0.000  0.001  0.002  0.000  0.000  0.000  0.000  0.000  0.000  0.000  0.000  0.000  0.000  0.000  0.004
    9  0.000  0.000  0.001  0.000  0.001  0.000  0.000  0.000  0.000  0.000  0.000  0.000  0.000  0.000  0.000  0.000  0.003
   10  0.000  0.000  0.001  0.000  0.001  0.000  0.000  0.000  0.000  0.000  0.000  0.000  0.000  0.000  0.000  0.000  0.003
   11  0.000  0.001  0.001  0.000  0.001  0.000  0.000  0.000  0.000  0.000  0.000  0.000  0.000  0.000  0.000  0.000  0.004
   12  0.000  0.000  0.000  0.000  0.001  0.000  0.000  0.000  0.000  0.000  0.000  0.000  0.000  0.000  0.000  0.000  0.002
   13  0.000  0.000  0.001  0.000  0.000  0.001  0.000  0.000  0.000  0.000  0.000  0.000  0.000  0.000  0.000  0.000  0.002
   14  0.000  0.000  0.000  0.000  0.001  0.000  0.000  0.000  0.000  0.000  0.000  0.000  0.000  0.000  0.000  0.000  0.002
   15  0.000  0.000  0.000  0.000  0.001  0.000  0.000  0.000  0.000  0.000  0.000  0.000  0.000  0.000  0.000  0.000  0.002
   16  0.000  0.001  0.001  0.000  0.001  0.000  0.000  0.000  0.000  0.000  0.000  0.000  0.000  0.000  0.000  0.000  0.004
   17  0.000  0.000  0.000  0.000  0.001  0.000  0.000  0.000  0.000  0.000  0.000  0.000  0.000  0.000  0.000  0.000  0.002
   18  0.000  0.000  0.001  0.000  0.001  0.000  0.000  0.000  0.000  0.000  0.000  0.000  0.000  0.000  0.000  0.000  0.003
   19  0.000  0.000  0.003  0.001  0.005  0.001  0.000  0.000  0.000  0.000  0.000  0.000  0.000  0.000  0.000  0.000  0.010
   20  0.000  0.000  0.038  0.004  0.000  0.000  0.000  0.000  0.000  0.000  0.000  0.000  0.000  0.000  0.000  0.000  0.042
   21  0.000  0.000  0.011  0.007  0.000  0.000  0.000  0.000  0.000  0.000  0.000  0.000  0.000  0.000  0.000  0.000  0.019
   22  0.000  0.001  0.029  0.012  0.000  0.000  0.000  0.000  0.000  0.000  0.000  0.000  0.000  0.000  0.000  0.000  0.042
   23  0.000  0.000  0.022  0.009  0.000  0.000  0.000  0.000  0.000  0.000  0.000  0.000  0.000  0.000  0.000  0.000  0.031
   24  0.000  0.000  0.022  0.009  0.000  0.000  0.000  0.000  0.000  0.000  0.000  0.000  0.000  0.000  0.000  0.000  0.031
   25  0.000  0.001  0.029  0.012  0.000  0.000  0.000  0.000  0.000  0.000  0.000  0.000  0.000  0.000  0.000  0.000  0.042
   26  0.000  0.000  0.021  0.006  0.000  0.000  0.000  0.000  0.000  0.000  0.000  0.000  0.000  0.000  0.000  0.000  0.027
   27  0.000  0.000  0.017  0.001  0.000  0.000  0.000  0.000  0.000  0.000  0.000  0.000  0.000  0.000  0.000  0.000  0.019
   28  0.000  0.000  0.017  0.001  0.000  0.000  0.000  0.000  0.000  0.000  0.000  0.000  0.000  0.000  0.000  0.000  0.019
   29  0.000  0.000  0.021  0.006  0.000  0.000  0.000  0.000  0.000  0.000  0.000  0.000  0.000  0.000  0.000  0.000  0.027
   30  0.000  0.000  0.011  0.007  0.000  0.000  0.000  0.000  0.000  0.000  0.000  0.000  0.000  0.000  0.000  0.000  0.019
   31  0.000  0.000  0.038  0.004  0.000  0.000  0.000  0.000  0.000  0.000  0.000  0.000  0.000  0.000  0.000  0.000  0.042
   32  0.000  0.000  0.001  0.000  0.031  0.008  0.000  0.000  0.000  0.000  0.000  0.000  0.000  0.000  0.000  0.000  0.041
   33  0.000  0.000  0.000  0.000  0.064  0.012  0.000  0.000  0.000  0.000  0.000  0.000  0.000  0.001  0.000  0.000  0.077
   34  0.000  0.000  0.005  0.002  0.018  0.003  0.000  0.000  0.000  0.000  0.000  0.000  0.000  0.000  0.000  0.000  0.028
   35  0.000  0.000  0.001  0.000  0.001  0.000  0.000  0.000  0.000  0.000  0.000  0.000  0.000  0.000  0.000  0.000  0.003
   36  0.000  0.000  0.004  0.001  0.004  0.001  0.000  0.000  0.000  0.000  0.000  0.000  0.000  0.000  0.000  0.000  0.009
tot    0.001  0.006  0.302  0.086  0.144  0.030  0.001  0.001  0.000  0.000  0.000  0.000  0.001  0.004  0.001  0.000  0.577
```

The filled states of r²SCAN+U, per eV and atom, summed from VASP's projections with a Gaussian of standard deviation 0.15 eV, and the two spectra in barns per eV and atom, are below. Rows with next to no filled states are left out.

| Binding energy (eV) | Li s | Li p | Li d | Al s | Al p | P s | P p | Sc p | Sc d | Cr s | Cr p | Cr d | Fe s | Fe d | Ga s | Ga p | Ga d | At 1.5 keV | At 6 keV |
| --- | --- | --- | --- | --- | --- | --- | --- | --- | --- | --- | --- | --- | --- | --- | --- | --- | --- | --- | --- |
| -0.2 | 0.000 | 0.001 | 0.000 | 0.000 | 0.000 | 0.000 | 0.003 | 0.000 | 0.000 | 0.000 | 0.000 | 0.003 | 0.000 | 0.000 | 0.000 | 0.000 | 0.000 | 5.24 | 0.0408 |
| 0.0 | 0.001 | 0.004 | 0.001 | 0.000 | 0.000 | 0.000 | 0.013 | 0.000 | 0.001 | 0.000 | 0.000 | 0.015 | 0.000 | 0.005 | 0.000 | 0.000 | 0.000 | 15.1 | 0.121 |
| 0.2 | 0.001 | 0.009 | 0.003 | 0.000 | 0.000 | 0.001 | 0.040 | 0.000 | 0.002 | 0.000 | 0.001 | 0.028 | 0.000 | 0.025 | 0.000 | 0.000 | 0.000 | 30.7 | 0.256 |
| 0.4 | 0.002 | 0.015 | 0.005 | 0.000 | 0.000 | 0.001 | 0.078 | 0.000 | 0.004 | 0.000 | 0.001 | 0.027 | 0.000 | 0.031 | 0.000 | 0.001 | 0.001 | 47.8 | 0.419 |
| 0.6 | 0.003 | 0.026 | 0.008 | 0.000 | 0.001 | 0.001 | 0.132 | 0.001 | 0.007 | 0.000 | 0.001 | 0.021 | 0.000 | 0.019 | 0.000 | 0.002 | 0.002 | 63.7 | 0.594 |
| 0.8 | 0.006 | 0.037 | 0.010 | 0.000 | 0.001 | 0.001 | 0.175 | 0.001 | 0.009 | 0.000 | 0.001 | 0.025 | 0.001 | 0.019 | 0.000 | 0.003 | 0.003 | 77.2 | 0.754 |
| 1.0 | 0.007 | 0.041 | 0.009 | 0.000 | 0.001 | 0.002 | 0.180 | 0.002 | 0.012 | 0.000 | 0.001 | 0.027 | 0.001 | 0.019 | 0.000 | 0.004 | 0.002 | 86.9 | 0.878 |
| 1.2 | 0.009 | 0.047 | 0.009 | 0.000 | 0.002 | 0.002 | 0.197 | 0.003 | 0.017 | 0.001 | 0.002 | 0.026 | 0.001 | 0.020 | 0.000 | 0.004 | 0.002 | 94.9 | 0.98 |
| 1.4 | 0.012 | 0.053 | 0.008 | 0.000 | 0.002 | 0.003 | 0.218 | 0.004 | 0.020 | 0.001 | 0.003 | 0.028 | 0.001 | 0.020 | 0.000 | 0.005 | 0.002 | 100 | 1.06 |
| 1.6 | 0.016 | 0.048 | 0.007 | 0.000 | 0.003 | 0.003 | 0.206 | 0.005 | 0.020 | 0.001 | 0.004 | 0.029 | 0.001 | 0.015 | 0.000 | 0.006 | 0.002 | 101 | 1.1 |
| 1.8 | 0.019 | 0.042 | 0.006 | 0.000 | 0.004 | 0.003 | 0.191 | 0.003 | 0.016 | 0.001 | 0.005 | 0.031 | 0.000 | 0.011 | 0.001 | 0.007 | 0.002 | 98.1 | 1.12 |
| 2.0 | 0.021 | 0.038 | 0.005 | 0.000 | 0.006 | 0.003 | 0.179 | 0.002 | 0.010 | 0.001 | 0.006 | 0.032 | 0.000 | 0.010 | 0.001 | 0.009 | 0.002 | 92.5 | 1.11 |
| 2.2 | 0.021 | 0.029 | 0.004 | 0.000 | 0.005 | 0.003 | 0.147 | 0.002 | 0.008 | 0.001 | 0.005 | 0.030 | 0.000 | 0.008 | 0.000 | 0.010 | 0.002 | 84.4 | 1.06 |
| 2.4 | 0.021 | 0.023 | 0.003 | 0.000 | 0.005 | 0.003 | 0.125 | 0.001 | 0.006 | 0.001 | 0.004 | 0.028 | 0.000 | 0.007 | 0.000 | 0.011 | 0.001 | 77.9 | 1.02 |
| 2.6 | 0.019 | 0.022 | 0.003 | 0.000 | 0.005 | 0.003 | 0.118 | 0.001 | 0.004 | 0.002 | 0.004 | 0.033 | 0.000 | 0.009 | 0.000 | 0.012 | 0.001 | 75.3 | 1.03 |
| 2.8 | 0.018 | 0.022 | 0.003 | 0.000 | 0.003 | 0.004 | 0.110 | 0.001 | 0.003 | 0.003 | 0.004 | 0.037 | 0.001 | 0.009 | 0.000 | 0.012 | 0.001 | 74.9 | 1.08 |
| 3.0 | 0.020 | 0.022 | 0.002 | 0.001 | 0.003 | 0.004 | 0.106 | 0.002 | 0.003 | 0.003 | 0.003 | 0.040 | 0.001 | 0.008 | 0.000 | 0.013 | 0.001 | 74.1 | 1.12 |
| 3.2 | 0.023 | 0.020 | 0.002 | 0.001 | 0.004 | 0.004 | 0.103 | 0.002 | 0.002 | 0.004 | 0.002 | 0.035 | 0.001 | 0.007 | 0.001 | 0.014 | 0.001 | 70.5 | 1.13 |
| 3.4 | 0.022 | 0.017 | 0.002 | 0.001 | 0.005 | 0.004 | 0.092 | 0.001 | 0.002 | 0.006 | 0.001 | 0.021 | 0.001 | 0.006 | 0.001 | 0.013 | 0.000 | 62.1 | 1.08 |
| 3.6 | 0.014 | 0.011 | 0.001 | 0.000 | 0.004 | 0.003 | 0.061 | 0.001 | 0.001 | 0.006 | 0.001 | 0.010 | 0.003 | 0.004 | 0.000 | 0.008 | 0.000 | 50.9 | 0.991 |
| 3.8 | 0.011 | 0.010 | 0.001 | 0.000 | 0.004 | 0.003 | 0.053 | 0.000 | 0.001 | 0.003 | 0.001 | 0.009 | 0.009 | 0.003 | 0.000 | 0.006 | 0.000 | 40.8 | 0.887 |
| 4.0 | 0.007 | 0.006 | 0.001 | 0.000 | 0.002 | 0.003 | 0.035 | 0.000 | 0.000 | 0.001 | 0.000 | 0.013 | 0.010 | 0.002 | 0.000 | 0.003 | 0.000 | 31.5 | 0.712 |
| 4.2 | 0.002 | 0.002 | 0.000 | 0.001 | 0.000 | 0.002 | 0.013 | 0.000 | 0.000 | 0.000 | 0.000 | 0.012 | 0.005 | 0.006 | 0.000 | 0.001 | 0.000 | 26.7 | 0.537 |
| 4.4 | 0.001 | 0.002 | 0.000 | 0.005 | 0.000 | 0.003 | 0.011 | 0.000 | 0.000 | 0.000 | 0.000 | 0.004 | 0.001 | 0.034 | 0.000 | 0.000 | 0.000 | 33.6 | 0.554 |
| 4.6 | 0.003 | 0.004 | 0.001 | 0.015 | 0.000 | 0.009 | 0.023 | 0.000 | 0.000 | 0.001 | 0.000 | 0.001 | 0.000 | 0.054 | 0.001 | 0.001 | 0.001 | 50.7 | 0.731 |
| 4.8 | 0.003 | 0.005 | 0.001 | 0.013 | 0.000 | 0.009 | 0.023 | 0.000 | 0.000 | 0.001 | 0.000 | 0.000 | 0.000 | 0.097 | 0.001 | 0.001 | 0.000 | 70.5 | 0.893 |
| 5.0 | 0.003 | 0.003 | 0.000 | 0.004 | 0.000 | 0.005 | 0.018 | 0.000 | 0.000 | 0.001 | 0.001 | 0.001 | 0.000 | 0.213 | 0.002 | 0.000 | 0.000 | 84.5 | 1.19 |
| 5.2 | 0.003 | 0.003 | 0.001 | 0.001 | 0.000 | 0.009 | 0.018 | 0.000 | 0.001 | 0.001 | 0.000 | 0.001 | 0.000 | 0.122 | 0.015 | 0.000 | 0.000 | 87.8 | 1.94 |
| 5.4 | 0.005 | 0.007 | 0.001 | 0.002 | 0.000 | 0.025 | 0.033 | 0.000 | 0.002 | 0.000 | 0.000 | 0.000 | 0.000 | 0.017 | 0.049 | 0.000 | 0.000 | 82 | 2.69 |
| 5.6 | 0.004 | 0.005 | 0.001 | 0.001 | 0.000 | 0.020 | 0.027 | 0.000 | 0.002 | 0.000 | 0.000 | 0.000 | 0.000 | 0.002 | 0.041 | 0.000 | 0.000 | 61 | 2.39 |
| 5.8 | 0.001 | 0.001 | 0.000 | 0.000 | 0.000 | 0.004 | 0.005 | 0.000 | 0.000 | 0.000 | 0.000 | 0.000 | 0.000 | 0.000 | 0.008 | 0.000 | 0.000 | 29.9 | 1.24 |
| 6.0 | 0.000 | 0.000 | 0.000 | 0.000 | 0.000 | 0.000 | 0.000 | 0.000 | 0.000 | 0.000 | 0.000 | 0.000 | 0.000 | 0.000 | 0.000 | 0.000 | 0.000 | 8.7 | 0.367 |
| 9.0 | 0.000 | 0.000 | 0.000 | 0.000 | 0.000 | 0.004 | 0.000 | 0.000 | 0.000 | 0.000 | 0.000 | 0.000 | 0.000 | 0.000 | 0.000 | 0.000 | 0.000 | 43 | 1.34 |
| 9.2 | 0.001 | 0.004 | 0.001 | 0.000 | 0.000 | 0.069 | 0.000 | 0.001 | 0.001 | 0.000 | 0.001 | 0.001 | 0.000 | 0.001 | 0.000 | 0.001 | 0.001 | 140 | 4.37 |
| 9.4 | 0.005 | 0.015 | 0.003 | 0.000 | 0.001 | 0.281 | 0.001 | 0.003 | 0.003 | 0.000 | 0.004 | 0.004 | 0.000 | 0.003 | 0.000 | 0.006 | 0.004 | 279 | 8.72 |
| 9.6 | 0.011 | 0.019 | 0.005 | 0.000 | 0.004 | 0.398 | 0.001 | 0.003 | 0.003 | 0.001 | 0.005 | 0.005 | 0.001 | 0.005 | 0.000 | 0.009 | 0.007 | 356 | 11.1 |
| 9.8 | 0.011 | 0.013 | 0.003 | 0.001 | 0.004 | 0.301 | 0.001 | 0.001 | 0.001 | 0.001 | 0.004 | 0.004 | 0.001 | 0.006 | 0.001 | 0.006 | 0.005 | 305 | 9.55 |
| 10.0 | 0.004 | 0.005 | 0.001 | 0.001 | 0.002 | 0.116 | 0.001 | 0.000 | 0.000 | 0.001 | 0.002 | 0.002 | 0.001 | 0.002 | 0.001 | 0.002 | 0.001 | 187 | 5.9 |
| 10.2 | 0.002 | 0.002 | 0.000 | 0.001 | 0.000 | 0.046 | 0.001 | 0.000 | 0.000 | 0.002 | 0.001 | 0.000 | 0.002 | 0.001 | 0.001 | 0.001 | 0.000 | 106 | 3.44 |
| 10.4 | 0.003 | 0.003 | 0.001 | 0.003 | 0.000 | 0.066 | 0.001 | 0.000 | 0.000 | 0.004 | 0.000 | 0.000 | 0.003 | 0.000 | 0.003 | 0.001 | 0.001 | 88.1 | 2.98 |
| 10.6 | 0.004 | 0.003 | 0.000 | 0.002 | 0.000 | 0.079 | 0.002 | 0.001 | 0.000 | 0.004 | 0.000 | 0.000 | 0.004 | 0.000 | 0.009 | 0.001 | 0.000 | 91.3 | 3.19 |
| 10.8 | 0.003 | 0.002 | 0.000 | 0.001 | 0.000 | 0.064 | 0.002 | 0.001 | 0.000 | 0.002 | 0.000 | 0.000 | 0.002 | 0.000 | 0.013 | 0.000 | 0.000 | 83.6 | 2.99 |
| 11.0 | 0.002 | 0.002 | 0.000 | 0.001 | 0.000 | 0.046 | 0.001 | 0.000 | 0.000 | 0.000 | 0.000 | 0.000 | 0.000 | 0.000 | 0.012 | 0.000 | 0.000 | 65.4 | 2.37 |
| 11.2 | 0.001 | 0.001 | 0.000 | 0.002 | 0.000 | 0.026 | 0.001 | 0.000 | 0.000 | 0.000 | 0.000 | 0.000 | 0.000 | 0.000 | 0.007 | 0.000 | 0.000 | 48.3 | 1.75 |
| 11.4 | 0.002 | 0.001 | 0.000 | 0.004 | 0.000 | 0.028 | 0.001 | 0.000 | 0.000 | 0.000 | 0.000 | 0.000 | 0.000 | 0.000 | 0.007 | 0.000 | 0.000 | 37.3 | 1.35 |
| 11.6 | 0.001 | 0.001 | 0.000 | 0.003 | 0.000 | 0.021 | 0.001 | 0.000 | 0.000 | 0.000 | 0.000 | 0.000 | 0.000 | 0.000 | 0.006 | 0.000 | 0.000 | 26 | 0.934 |
| 11.8 | 0.000 | 0.000 | 0.000 | 0.001 | 0.000 | 0.004 | 0.000 | 0.000 | 0.000 | 0.000 | 0.000 | 0.000 | 0.000 | 0.000 | 0.001 | 0.000 | 0.000 | 12.4 | 0.446 |
| 14.4 | 0.000 | 0.000 | 0.000 | 0.000 | 0.000 | 0.000 | 0.000 | 0.000 | 0.000 | 0.000 | 0.000 | 0.000 | 0.000 | 0.000 | 0.000 | 0.000 | 0.003 | 125 | 0.635 |
| 14.6 | 0.000 | 0.000 | 0.000 | 0.000 | 0.000 | 0.000 | 0.000 | 0.000 | 0.000 | 0.000 | 0.000 | 0.000 | 0.000 | 0.000 | 0.000 | 0.000 | 0.112 | 480 | 2.44 |
| 14.8 | 0.000 | 0.000 | 0.000 | 0.000 | 0.000 | 0.002 | 0.001 | 0.000 | 0.000 | 0.000 | 0.000 | 0.000 | 0.000 | 0.000 | 0.000 | 0.000 | 0.860 | 1020 | 5.18 |
| 15.0 | 0.000 | 0.000 | 0.000 | 0.000 | 0.000 | 0.004 | 0.001 | 0.000 | 0.000 | 0.000 | 0.000 | 0.000 | 0.000 | 0.000 | 0.000 | 0.000 | 1.310 | 1180 | 6.04 |
| 15.2 | 0.000 | 0.000 | 0.000 | 0.000 | 0.000 | 0.001 | 0.001 | 0.000 | 0.000 | 0.000 | 0.000 | 0.000 | 0.000 | 0.000 | 0.000 | 0.000 | 0.387 | 758 | 3.88 |
| 15.4 | 0.000 | 0.000 | 0.000 | 0.000 | 0.000 | 0.000 | 0.000 | 0.000 | 0.000 | 0.000 | 0.000 | 0.000 | 0.000 | 0.000 | 0.000 | 0.000 | 0.022 | 267 | 1.36 |
| 28.0 | 0.000 | 0.000 | 0.000 | 0.000 | 0.000 | 0.000 | 0.000 | 0.004 | 0.000 | 0.000 | 0.000 | 0.000 | 0.000 | 0.000 | 0.000 | 0.000 | 0.000 | 68.1 | 0.901 |
| 28.2 | 0.000 | 0.000 | 0.000 | 0.000 | 0.000 | 0.000 | 0.000 | 0.090 | 0.000 | 0.000 | 0.000 | 0.000 | 0.000 | 0.000 | 0.000 | 0.000 | 0.000 | 208 | 2.76 |
| 28.4 | 0.000 | 0.000 | 0.000 | 0.000 | 0.000 | 0.000 | 0.000 | 0.378 | 0.000 | 0.000 | 0.000 | 0.000 | 0.000 | 0.000 | 0.000 | 0.000 | 0.000 | 347 | 4.59 |
| 28.6 | 0.000 | 0.000 | 0.000 | 0.000 | 0.000 | 0.000 | 0.000 | 0.287 | 0.000 | 0.000 | 0.000 | 0.000 | 0.000 | 0.000 | 0.000 | 0.000 | 0.000 | 315 | 4.17 |
| 28.8 | 0.000 | 0.000 | 0.000 | 0.000 | 0.000 | 0.000 | 0.000 | 0.040 | 0.000 | 0.000 | 0.000 | 0.000 | 0.000 | 0.000 | 0.000 | 0.000 | 0.000 | 156 | 2.06 |
| 29.0 | 0.000 | 0.000 | 0.000 | 0.000 | 0.000 | 0.000 | 0.000 | 0.001 | 0.000 | 0.000 | 0.000 | 0.000 | 0.000 | 0.000 | 0.000 | 0.000 | 0.000 | 42 | 0.556 |

The peaks at 1.5 keV are below. A peak's place in LAK is the energy that has the same share of the electrons above it.

| Phase | Binding energy (eV) | In LAK (eV) | Height (b/eV per atom) | Made of |
| --- | --- | --- | --- | --- |
| F1-1 | 1.5 ± <0.1 | 1.5 | 101 | P p 66% |
| F1-1 | 5.2 ± 0.1 | 5.3 | 87.8 | Fe d 48%, Ga s 24%, P s 16% |
| F1-1 | 9.6 ± 0.1 | 9.7 | 356 | P s 93% |
| F1-1 | 15.0 ± <0.1 | 15.0 | 1180 | Ga d 100% |
| F1-1 | 28.5 ± 0.4 | 28.9 | 357 | Sc p 100% |

### Li3P, a competing phase

In r²SCAN, on a 8×8×4 mesh, the highest filled level is at 2.2017 eV. The settings and the last cycles are below, and then, as a sample of VASP's projections, those of the highest filled band at the first k-point. The atoms are 6 Li, 2 P, in that order.

```
ENCUT = 500
ISMEAR = 0
SIGMA = 0.03
METAGGA = R2SCAN
LORBIT = 1
RWIGS = 1.28 1.1

       N       E                     dE             d eps       ncg     rms          rms(c)
DAV:   5    -0.492066344193E+02   -0.33369E-03   -0.32302E-04  1728   0.134E-01    0.174E-02
DAV:   6    -0.492066391332E+02   -0.47139E-05   -0.43541E-05  1848   0.342E-02
   1 F= -.49206639E+02 E0= -.49206639E+02  d E =-.196157E-32

band    14 # energy    2.20169073 # occ.  2.00000000
ion      s     py     pz     px    dxy    dyz    dz2    dxz  x2-y2    tot
    1  0.000  0.024  0.000  0.008  0.003  0.000  0.000  0.000  0.010  0.046
    2  0.000  0.024  0.000  0.008  0.003  0.000  0.000  0.000  0.010  0.046
    3  0.000  0.001  0.000  0.000  0.001  0.002  0.000  0.001  0.003  0.008
    4  0.000  0.001  0.000  0.000  0.001  0.002  0.000  0.001  0.003  0.008
    5  0.000  0.001  0.000  0.000  0.001  0.002  0.000  0.001  0.003  0.008
    6  0.000  0.001  0.000  0.000  0.001  0.002  0.000  0.001  0.003  0.008
    7  0.000  0.148  0.000  0.049  0.000  0.000  0.000  0.000  0.000  0.197
    8  0.000  0.148  0.000  0.049  0.000  0.000  0.000  0.000  0.000  0.197
tot    0.000  0.347  0.000  0.116  0.011  0.010  0.000  0.003  0.032  0.518
```

In LAK, on a 8×8×4 mesh, the highest filled level is at 2.1889 eV. The settings and the last cycles are below, and then, as a sample of VASP's projections, those of the highest filled band at the first k-point. The atoms are 6 Li, 2 P, in that order.

```
ENCUT = 500
ISMEAR = 0
SIGMA = 0.03
METAGGA = LAK
LORBIT = 1
RWIGS = 1.28 1.1

       N       E                     dE             d eps       ncg     rms          rms(c)
DAV:   9    -0.383616173748E+02   -0.33760E-04   -0.32149E-06  1064   0.924E-03    0.230E-03
DAV:  10    -0.383616134302E+02    0.39446E-05   -0.44487E-07   936   0.473E-03
   1 F= -.38361613E+02 E0= -.38361613E+02  d E =-.548928E-11

band    14 # energy    2.18888743 # occ.  1.99999999
ion      s     py     pz     px    dxy    dyz    dz2    dxz  x2-y2    tot
    1  0.000  0.024  0.000  0.008  0.003  0.000  0.000  0.000  0.010  0.045
    2  0.000  0.024  0.000  0.008  0.003  0.000  0.000  0.000  0.010  0.045
    3  0.000  0.001  0.000  0.000  0.001  0.003  0.000  0.001  0.003  0.008
    4  0.000  0.001  0.000  0.000  0.001  0.003  0.000  0.001  0.003  0.008
    5  0.000  0.001  0.000  0.000  0.001  0.003  0.000  0.001  0.003  0.008
    6  0.000  0.001  0.000  0.000  0.001  0.003  0.000  0.001  0.003  0.008
    7  0.000  0.145  0.000  0.048  0.000  0.000  0.000  0.000  0.000  0.194
    8  0.000  0.145  0.000  0.048  0.000  0.000  0.000  0.000  0.000  0.194
tot    0.000  0.342  0.000  0.114  0.011  0.010  0.000  0.003  0.033  0.513
```

The filled states of r²SCAN, per eV and atom, summed from VASP's projections with a Gaussian of standard deviation 0.15 eV, and the two spectra in barns per eV and atom, are below. Rows with next to no filled states are left out.

| Binding energy (eV) | Li s | Li p | Li d | P s | P p | At 1.5 keV | At 6 keV |
| --- | --- | --- | --- | --- | --- | --- | --- |
| -0.2 | 0.000 | 0.001 | 0.000 | 0.000 | 0.003 | 2.47 | 0.0223 |
| 0.0 | 0.000 | 0.004 | 0.002 | 0.000 | 0.016 | 6.66 | 0.0608 |
| 0.2 | 0.000 | 0.009 | 0.004 | 0.000 | 0.036 | 13.7 | 0.127 |
| 0.4 | 0.002 | 0.020 | 0.008 | 0.000 | 0.067 | 24 | 0.225 |
| 0.6 | 0.004 | 0.037 | 0.012 | 0.001 | 0.109 | 37.1 | 0.347 |
| 0.8 | 0.007 | 0.061 | 0.014 | 0.001 | 0.154 | 51.6 | 0.482 |
| 1.0 | 0.013 | 0.088 | 0.017 | 0.001 | 0.206 | 65 | 0.608 |
| 1.2 | 0.020 | 0.107 | 0.017 | 0.001 | 0.231 | 73 | 0.691 |
| 1.4 | 0.030 | 0.112 | 0.015 | 0.002 | 0.231 | 72.2 | 0.697 |
| 1.6 | 0.032 | 0.093 | 0.012 | 0.002 | 0.187 | 62.4 | 0.614 |
| 1.8 | 0.028 | 0.063 | 0.007 | 0.001 | 0.123 | 49.9 | 0.504 |
| 2.0 | 0.035 | 0.057 | 0.006 | 0.002 | 0.114 | 42.1 | 0.445 |
| 2.2 | 0.038 | 0.043 | 0.005 | 0.004 | 0.095 | 39.4 | 0.442 |
| 2.4 | 0.047 | 0.041 | 0.005 | 0.004 | 0.095 | 40.9 | 0.467 |
| 2.6 | 0.070 | 0.052 | 0.006 | 0.004 | 0.124 | 43.6 | 0.486 |
| 2.8 | 0.076 | 0.051 | 0.005 | 0.003 | 0.122 | 40.9 | 0.44 |
| 3.0 | 0.058 | 0.036 | 0.002 | 0.001 | 0.086 | 30.2 | 0.316 |
| 3.2 | 0.025 | 0.014 | 0.001 | 0.000 | 0.034 | 16.5 | 0.168 |
| 3.4 | 0.005 | 0.003 | 0.000 | 0.000 | 0.006 | 6.28 | 0.0628 |
| 3.6 | 0.000 | 0.000 | 0.000 | 0.000 | 0.001 | 1.61 | 0.0158 |
| 8.6 | 0.000 | 0.000 | 0.000 | 0.004 | 0.000 | 49.9 | 1.62 |
| 8.8 | 0.002 | 0.010 | 0.002 | 0.084 | 0.000 | 162 | 5.24 |
| 9.0 | 0.014 | 0.041 | 0.009 | 0.368 | 0.000 | 305 | 9.88 |
| 9.2 | 0.027 | 0.043 | 0.009 | 0.433 | 0.000 | 349 | 11.3 |
| 9.4 | 0.025 | 0.017 | 0.004 | 0.229 | 0.000 | 258 | 8.35 |
| 9.6 | 0.014 | 0.004 | 0.001 | 0.087 | 0.000 | 132 | 4.27 |
| 9.8 | 0.004 | 0.001 | 0.000 | 0.019 | 0.000 | 48.8 | 1.58 |
| 10.0 | 0.000 | 0.000 | 0.000 | 0.001 | 0.000 | 12.7 | 0.411 |

The peaks at 1.5 keV are below. A peak's place in LAK is the energy that has the same share of the electrons above it.

| Phase | Binding energy (eV) | In LAK (eV) | Height (b/eV per atom) | Made of |
| --- | --- | --- | --- | --- |
| Li3P | 1.3 ± <0.1 | 1.3 | 73.9 | P p 96% |
| Li3P | 9.2 ± 0.1 | 9.3 | 349 | P s 100% |

### Li3GaP2, a competing phase

In r²SCAN, on a 5×5×5 mesh, the highest filled level is at 3.6959 eV. The settings and the last cycles are below, and then, as a sample of VASP's projections, those of the highest filled band at the first k-point. The atoms are 6 Li, 4 P, 2 Ga, in that order.

```
ENCUT = 500
ISMEAR = 0
SIGMA = 0.03
METAGGA = R2SCAN
LORBIT = 1
RWIGS = 1.28 1.1 1.22

       N       E                     dE             d eps       ncg     rms          rms(c)
DAV:   8    -0.925804778337E+02    0.52810E-04   -0.40042E-06  1440   0.170E-02    0.261E-02
DAV:   9    -0.925804854576E+02   -0.76239E-05   -0.21927E-06  1360   0.152E-02
   1 F= -.92580485E+02 E0= -.92580485E+02  d E =-.500826E-29

band    32 # energy    3.69586512 # occ.  2.00000000
ion      s     py     pz     px    dxy    dyz    dz2    dxz  x2-y2    tot
    1  0.000  0.000  0.004  0.000  0.005  0.000  0.000  0.000  0.000  0.009
    2  0.000  0.000  0.004  0.000  0.005  0.000  0.000  0.000  0.000  0.009
    3  0.002  0.000  0.003  0.000  0.006  0.000  0.000  0.000  0.000  0.011
    4  0.002  0.000  0.003  0.000  0.006  0.000  0.000  0.000  0.000  0.011
    5  0.002  0.000  0.003  0.000  0.006  0.000  0.000  0.000  0.000  0.011
    6  0.002  0.000  0.003  0.000  0.006  0.000  0.000  0.000  0.000  0.011
    7  0.000  0.000  0.107  0.000  0.000  0.000  0.000  0.000  0.000  0.108
    8  0.000  0.000  0.107  0.000  0.000  0.000  0.000  0.000  0.000  0.108
    9  0.000  0.000  0.107  0.000  0.000  0.000  0.000  0.000  0.000  0.108
   10  0.000  0.000  0.107  0.000  0.000  0.000  0.000  0.000  0.000  0.108
   11  0.000  0.000  0.007  0.000  0.011  0.000  0.000  0.000  0.000  0.019
   12  0.000  0.000  0.007  0.000  0.011  0.000  0.000  0.000  0.000  0.019
tot    0.007  0.001  0.462  0.001  0.057  0.000  0.000  0.000  0.001  0.529
```

In LAK, on a 5×5×5 mesh, the highest filled level is at 3.7211 eV. The settings and the last cycles are below, and then, as a sample of VASP's projections, those of the highest filled band at the first k-point. The atoms are 6 Li, 4 P, 2 Ga, in that order.

```
ENCUT = 500
ISMEAR = 0
SIGMA = 0.03
METAGGA = LAK
LORBIT = 1
RWIGS = 1.28 1.1 1.22

       N       E                     dE             d eps       ncg     rms          rms(c)
DAV:  24    -0.215047803969E+02   -0.28363E-04   -0.67894E-07   900   0.515E-03    0.174E-02
DAV:  25    -0.215047870657E+02   -0.66688E-05   -0.46714E-07   900   0.360E-03
   1 F= -.21504787E+02 E0= -.21504787E+02  d E =-.679622E-21

band    32 # energy    3.72110314 # occ.  2.00000000
ion      s     py     pz     px    dxy    dyz    dz2    dxz  x2-y2    tot
    1  0.000  0.000  0.004  0.000  0.005  0.000  0.000  0.000  0.000  0.009
    2  0.000  0.000  0.004  0.000  0.005  0.000  0.000  0.000  0.000  0.009
    3  0.002  0.000  0.003  0.000  0.006  0.000  0.000  0.000  0.000  0.011
    4  0.002  0.000  0.003  0.000  0.006  0.000  0.000  0.000  0.000  0.011
    5  0.002  0.000  0.003  0.000  0.006  0.000  0.000  0.000  0.000  0.011
    6  0.002  0.000  0.003  0.000  0.006  0.000  0.000  0.000  0.000  0.011
    7  0.000  0.000  0.105  0.000  0.000  0.000  0.000  0.000  0.000  0.106
    8  0.000  0.000  0.105  0.000  0.000  0.000  0.000  0.000  0.000  0.106
    9  0.000  0.000  0.105  0.000  0.000  0.000  0.000  0.000  0.000  0.106
   10  0.000  0.000  0.105  0.000  0.000  0.000  0.000  0.000  0.000  0.106
   11  0.000  0.000  0.008  0.000  0.011  0.000  0.000  0.000  0.000  0.019
   12  0.000  0.000  0.008  0.000  0.011  0.000  0.000  0.000  0.000  0.019
tot    0.007  0.001  0.456  0.001  0.058  0.000  0.000  0.000  0.001  0.523
```

The filled states of r²SCAN, per eV and atom, summed from VASP's projections with a Gaussian of standard deviation 0.15 eV, and the two spectra in barns per eV and atom, are below. Rows with next to no filled states are left out.

| Binding energy (eV) | Li s | Li p | Li d | P s | P p | Ga s | Ga p | Ga d | At 1.5 keV | At 6 keV |
| --- | --- | --- | --- | --- | --- | --- | --- | --- | --- | --- |
| -0.2 | 0.000 | 0.000 | 0.000 | 0.000 | 0.002 | 0.000 | 0.000 | 0.000 | 3.39 | 0.0335 |
| 0.0 | 0.000 | 0.001 | 0.001 | 0.000 | 0.015 | 0.000 | 0.001 | 0.001 | 10.6 | 0.107 |
| 0.2 | 0.001 | 0.005 | 0.003 | 0.000 | 0.046 | 0.000 | 0.002 | 0.002 | 24.2 | 0.249 |
| 0.4 | 0.002 | 0.015 | 0.007 | 0.000 | 0.095 | 0.000 | 0.005 | 0.004 | 43 | 0.456 |
| 0.6 | 0.004 | 0.030 | 0.010 | 0.001 | 0.156 | 0.001 | 0.008 | 0.006 | 61.8 | 0.676 |
| 0.8 | 0.006 | 0.039 | 0.011 | 0.002 | 0.173 | 0.001 | 0.009 | 0.006 | 75.3 | 0.853 |
| 1.0 | 0.009 | 0.049 | 0.011 | 0.003 | 0.198 | 0.002 | 0.012 | 0.007 | 81.7 | 0.962 |
| 1.2 | 0.009 | 0.046 | 0.009 | 0.003 | 0.171 | 0.001 | 0.012 | 0.005 | 82.5 | 1.02 |
| 1.4 | 0.013 | 0.043 | 0.008 | 0.003 | 0.164 | 0.002 | 0.015 | 0.005 | 83.8 | 1.09 |
| 1.6 | 0.016 | 0.043 | 0.008 | 0.004 | 0.171 | 0.002 | 0.021 | 0.006 | 87.9 | 1.21 |
| 1.8 | 0.017 | 0.042 | 0.007 | 0.004 | 0.166 | 0.002 | 0.026 | 0.005 | 90.2 | 1.28 |
| 2.0 | 0.022 | 0.041 | 0.006 | 0.004 | 0.165 | 0.002 | 0.027 | 0.005 | 88.2 | 1.28 |
| 2.2 | 0.022 | 0.032 | 0.005 | 0.004 | 0.135 | 0.002 | 0.024 | 0.004 | 83.9 | 1.26 |
| 2.4 | 0.019 | 0.029 | 0.004 | 0.004 | 0.130 | 0.003 | 0.031 | 0.004 | 81.1 | 1.28 |
| 2.6 | 0.020 | 0.026 | 0.004 | 0.004 | 0.120 | 0.003 | 0.032 | 0.003 | 77.6 | 1.28 |
| 2.8 | 0.019 | 0.022 | 0.003 | 0.004 | 0.102 | 0.003 | 0.028 | 0.003 | 73.5 | 1.27 |
| 3.0 | 0.017 | 0.020 | 0.003 | 0.005 | 0.094 | 0.004 | 0.029 | 0.002 | 72.8 | 1.32 |
| 3.2 | 0.019 | 0.023 | 0.003 | 0.006 | 0.102 | 0.005 | 0.034 | 0.002 | 73.7 | 1.37 |
| 3.4 | 0.019 | 0.021 | 0.002 | 0.005 | 0.094 | 0.003 | 0.033 | 0.002 | 69.5 | 1.28 |
| 3.6 | 0.021 | 0.019 | 0.002 | 0.004 | 0.086 | 0.002 | 0.030 | 0.001 | 57.6 | 1.03 |
| 3.8 | 0.016 | 0.013 | 0.001 | 0.003 | 0.057 | 0.001 | 0.019 | 0.001 | 38.7 | 0.681 |
| 4.0 | 0.005 | 0.003 | 0.000 | 0.001 | 0.015 | 0.000 | 0.005 | 0.000 | 19.9 | 0.378 |
| 4.2 | 0.001 | 0.001 | 0.000 | 0.001 | 0.003 | 0.001 | 0.001 | 0.000 | 12.5 | 0.365 |
| 4.4 | 0.002 | 0.001 | 0.000 | 0.003 | 0.007 | 0.006 | 0.001 | 0.000 | 20.9 | 0.793 |
| 4.6 | 0.004 | 0.004 | 0.001 | 0.011 | 0.020 | 0.020 | 0.003 | 0.000 | 39.5 | 1.54 |
| 4.8 | 0.005 | 0.005 | 0.002 | 0.017 | 0.029 | 0.030 | 0.005 | 0.001 | 56.3 | 2.2 |
| 5.0 | 0.005 | 0.006 | 0.002 | 0.019 | 0.032 | 0.034 | 0.006 | 0.001 | 60.4 | 2.37 |
| 5.2 | 0.003 | 0.004 | 0.001 | 0.014 | 0.021 | 0.024 | 0.004 | 0.001 | 51.2 | 2.02 |
| 5.4 | 0.002 | 0.002 | 0.001 | 0.008 | 0.013 | 0.015 | 0.002 | 0.000 | 41.4 | 1.66 |
| 5.6 | 0.002 | 0.003 | 0.001 | 0.010 | 0.015 | 0.020 | 0.003 | 0.000 | 41.8 | 1.72 |
| 5.8 | 0.002 | 0.003 | 0.001 | 0.011 | 0.017 | 0.026 | 0.003 | 0.001 | 51.5 | 2.17 |
| 6.0 | 0.002 | 0.004 | 0.001 | 0.015 | 0.024 | 0.040 | 0.003 | 0.001 | 64 | 2.75 |
| 6.2 | 0.002 | 0.005 | 0.002 | 0.016 | 0.027 | 0.049 | 0.004 | 0.001 | 68.4 | 2.99 |
| 6.4 | 0.001 | 0.004 | 0.001 | 0.011 | 0.021 | 0.041 | 0.002 | 0.001 | 57.8 | 2.57 |
| 6.6 | 0.001 | 0.002 | 0.001 | 0.005 | 0.011 | 0.023 | 0.001 | 0.000 | 38.5 | 1.74 |
| 6.8 | 0.000 | 0.001 | 0.000 | 0.002 | 0.006 | 0.015 | 0.000 | 0.000 | 21.2 | 0.986 |
| 7.0 | 0.000 | 0.000 | 0.000 | 0.000 | 0.002 | 0.005 | 0.000 | 0.000 | 9.56 | 0.453 |
| 7.2 | 0.000 | 0.000 | 0.000 | 0.000 | 0.000 | 0.001 | 0.000 | 0.000 | 3.16 | 0.152 |
| 9.2 | 0.000 | 0.000 | 0.000 | 0.005 | 0.000 | 0.000 | 0.000 | 0.000 | 53.5 | 1.63 |
| 9.4 | 0.001 | 0.006 | 0.001 | 0.086 | 0.000 | 0.000 | 0.005 | 0.004 | 165 | 5.05 |
| 9.6 | 0.008 | 0.021 | 0.005 | 0.341 | 0.001 | 0.001 | 0.019 | 0.016 | 292 | 8.95 |
| 9.8 | 0.011 | 0.019 | 0.005 | 0.341 | 0.001 | 0.003 | 0.019 | 0.016 | 306 | 9.41 |
| 10.0 | 0.004 | 0.006 | 0.002 | 0.114 | 0.001 | 0.005 | 0.006 | 0.005 | 212 | 6.65 |
| 10.2 | 0.003 | 0.005 | 0.001 | 0.076 | 0.002 | 0.012 | 0.003 | 0.003 | 139 | 4.57 |
| 10.4 | 0.004 | 0.006 | 0.001 | 0.096 | 0.002 | 0.019 | 0.003 | 0.003 | 119 | 4.08 |
| 10.6 | 0.003 | 0.005 | 0.001 | 0.079 | 0.002 | 0.019 | 0.002 | 0.003 | 109 | 3.85 |
| 10.8 | 0.003 | 0.003 | 0.001 | 0.058 | 0.001 | 0.016 | 0.001 | 0.002 | 105 | 3.76 |
| 11.0 | 0.005 | 0.005 | 0.001 | 0.083 | 0.002 | 0.026 | 0.001 | 0.002 | 112 | 4.09 |
| 11.2 | 0.007 | 0.004 | 0.001 | 0.091 | 0.002 | 0.030 | 0.001 | 0.002 | 110 | 4.08 |
| 11.4 | 0.006 | 0.002 | 0.000 | 0.062 | 0.001 | 0.021 | 0.000 | 0.001 | 84.9 | 3.16 |
| 11.6 | 0.003 | 0.001 | 0.000 | 0.028 | 0.000 | 0.009 | 0.000 | 0.000 | 48.1 | 1.8 |
| 11.8 | 0.001 | 0.000 | 0.000 | 0.006 | 0.000 | 0.002 | 0.000 | 0.000 | 19.4 | 0.728 |
| 12.0 | 0.000 | 0.000 | 0.000 | 0.000 | 0.000 | 0.000 | 0.000 | 0.000 | 5.28 | 0.199 |
| 14.4 | 0.000 | 0.000 | 0.000 | 0.000 | 0.000 | 0.000 | 0.000 | 0.006 | 334 | 1.69 |
| 14.6 | 0.000 | 0.000 | 0.000 | 0.000 | 0.000 | 0.000 | 0.000 | 0.270 | 1340 | 6.82 |
| 14.8 | 0.000 | 0.000 | 0.000 | 0.005 | 0.002 | 0.000 | 0.000 | 2.389 | 2960 | 15.1 |
| 15.0 | 0.000 | 0.000 | 0.000 | 0.013 | 0.004 | 0.000 | 0.000 | 4.028 | 3590 | 18.3 |
| 15.2 | 0.000 | 0.000 | 0.000 | 0.006 | 0.001 | 0.000 | 0.000 | 1.314 | 2380 | 12.2 |
| 15.4 | 0.000 | 0.000 | 0.000 | 0.000 | 0.000 | 0.000 | 0.000 | 0.082 | 870 | 4.46 |
| 15.6 | 0.000 | 0.000 | 0.000 | 0.000 | 0.000 | 0.000 | 0.000 | 0.001 | 174 | 0.895 |

The peaks at 1.5 keV are below. A peak's place in LAK is the energy that has the same share of the electrons above it.

| Phase | Binding energy (eV) | In LAK (eV) | Height (b/eV per atom) | Made of |
| --- | --- | --- | --- | --- |
| Li3GaP2 | 1.8 ± <0.1 | 1.8 | 90.2 | P p 60%, Ga p 24% |
| Li3GaP2 | 5.0 ± 0.1 | 4.9 | 60.4 | Ga s 48%, P s 29%, P p 14% |
| Li3GaP2 | 6.2 ± 0.1 | 6.1 | 68.4 | Ga s 62%, P s 21%, P p 11% |
| Li3GaP2 | 9.7 ± 0.1 | 9.8 | 318 | P s 90% |
| Li3GaP2 | 11.1 ± 0.1 | 11.2 | 114 | P s 75%, Ga s 22% |
| Li3GaP2 | 15.0 ± <0.1 | 15.0 | 3590 | Ga d 100% |

### Li3AlP2, a competing phase

In r²SCAN, on a 5×5×5 mesh, the highest filled level is at 3.1235 eV. The settings and the last cycles are below, and then, as a sample of VASP's projections, those of the highest filled band at the first k-point. The atoms are 6 Li, 2 Al, 4 P, in that order.

```
ENCUT = 500
ISMEAR = 0
SIGMA = 0.03
METAGGA = R2SCAN
LORBIT = 1
RWIGS = 1.28 1.21 1.1

       N       E                     dE             d eps       ncg     rms          rms(c)
DAV:   7    -0.845800520941E+02    0.87487E-04   -0.27586E-06  1256   0.116E-02    0.124E-02
DAV:   8    -0.845800539940E+02   -0.18999E-05   -0.84381E-07  1252   0.607E-03
   1 F= -.84580054E+02 E0= -.84580054E+02  d E =-.559358E-30

band    22 # energy    3.12347458 # occ.  2.00000000
ion      s     py     pz     px    dxy    dyz    dz2    dxz  x2-y2    tot
    1  0.000  0.000  0.003  0.000  0.006  0.000  0.000  0.000  0.000  0.008
    2  0.000  0.000  0.003  0.000  0.006  0.000  0.000  0.000  0.000  0.008
    3  0.000  0.000  0.002  0.000  0.005  0.000  0.000  0.000  0.000  0.007
    4  0.000  0.000  0.002  0.000  0.005  0.000  0.000  0.000  0.000  0.007
    5  0.000  0.000  0.002  0.000  0.005  0.000  0.000  0.000  0.000  0.007
    6  0.000  0.000  0.002  0.000  0.005  0.000  0.000  0.000  0.000  0.007
    7  0.000  0.000  0.011  0.000  0.014  0.000  0.000  0.000  0.000  0.025
    8  0.000  0.000  0.011  0.000  0.014  0.000  0.000  0.000  0.000  0.025
    9  0.000  0.000  0.105  0.000  0.000  0.000  0.000  0.000  0.000  0.105
   10  0.000  0.000  0.105  0.000  0.000  0.000  0.000  0.000  0.000  0.105
   11  0.000  0.000  0.105  0.000  0.000  0.000  0.000  0.000  0.000  0.105
   12  0.000  0.000  0.105  0.000  0.000  0.000  0.000  0.000  0.000  0.105
tot    0.000  0.000  0.458  0.000  0.059  0.001  0.000  0.000  0.000  0.517
```

In LAK, on a 5×5×5 mesh, the highest filled level is at 3.1125 eV. The settings and the last cycles are below, and then, as a sample of VASP's projections, those of the highest filled band at the first k-point. The atoms are 6 Li, 2 Al, 4 P, in that order.

```
ENCUT = 500
ISMEAR = 0
SIGMA = 0.03
METAGGA = LAK
LORBIT = 1
RWIGS = 1.28 1.21 1.1

       N       E                     dE             d eps       ncg     rms          rms(c)
DAV:   9    -0.556019498877E+02   -0.27145E-04   -0.11383E-06  1204   0.808E-03    0.867E-04
DAV:  10    -0.556019497771E+02    0.11065E-06   -0.10265E-07  1212   0.283E-03
   1 F= -.55601950E+02 E0= -.55601950E+02  d E =-.422080E-36

band    22 # energy    3.11254371 # occ.  2.00000000
ion      s     py     pz     px    dxy    dyz    dz2    dxz  x2-y2    tot
    1  0.000  0.000  0.003  0.000  0.006  0.000  0.000  0.000  0.000  0.009
    2  0.000  0.000  0.003  0.000  0.006  0.000  0.000  0.000  0.000  0.009
    3  0.000  0.000  0.003  0.000  0.005  0.000  0.000  0.000  0.000  0.007
    4  0.000  0.000  0.003  0.000  0.005  0.000  0.000  0.000  0.000  0.007
    5  0.000  0.000  0.003  0.000  0.005  0.000  0.000  0.000  0.000  0.007
    6  0.000  0.000  0.003  0.000  0.005  0.000  0.000  0.000  0.000  0.007
    7  0.000  0.000  0.011  0.000  0.014  0.000  0.000  0.000  0.000  0.025
    8  0.000  0.000  0.011  0.000  0.014  0.000  0.000  0.000  0.000  0.025
    9  0.000  0.000  0.104  0.000  0.000  0.000  0.000  0.000  0.000  0.104
   10  0.000  0.000  0.104  0.000  0.000  0.000  0.000  0.000  0.000  0.104
   11  0.000  0.000  0.104  0.000  0.000  0.000  0.000  0.000  0.000  0.104
   12  0.000  0.000  0.104  0.000  0.000  0.000  0.000  0.000  0.000  0.104
tot    0.000  0.000  0.452  0.000  0.059  0.001  0.000  0.000  0.000  0.513
```

The filled states of r²SCAN, per eV and atom, summed from VASP's projections with a Gaussian of standard deviation 0.15 eV, and the two spectra in barns per eV and atom, are below. Rows with next to no filled states are left out.

| Binding energy (eV) | Li s | Li p | Li d | Al s | Al p | Al d | P s | P p | At 1.5 keV | At 6 keV |
| --- | --- | --- | --- | --- | --- | --- | --- | --- | --- | --- |
| -0.2 | 0.000 | 0.000 | 0.000 | 0.000 | 0.000 | 0.000 | 0.000 | 0.004 | 6.56 | 0.0605 |
| 0.0 | 0.000 | 0.005 | 0.002 | 0.000 | 0.001 | 0.002 | 0.000 | 0.038 | 19.9 | 0.184 |
| 0.2 | 0.002 | 0.021 | 0.008 | 0.000 | 0.004 | 0.006 | 0.000 | 0.128 | 39.7 | 0.373 |
| 0.4 | 0.004 | 0.037 | 0.011 | 0.001 | 0.007 | 0.008 | 0.001 | 0.190 | 56.4 | 0.538 |
| 0.6 | 0.005 | 0.042 | 0.010 | 0.001 | 0.007 | 0.008 | 0.002 | 0.189 | 64.6 | 0.628 |
| 0.8 | 0.007 | 0.047 | 0.009 | 0.001 | 0.010 | 0.009 | 0.002 | 0.193 | 67.9 | 0.673 |
| 1.0 | 0.010 | 0.052 | 0.008 | 0.001 | 0.013 | 0.008 | 0.002 | 0.198 | 69.8 | 0.706 |
| 1.2 | 0.014 | 0.051 | 0.008 | 0.001 | 0.017 | 0.009 | 0.003 | 0.201 | 68.8 | 0.713 |
| 1.4 | 0.015 | 0.037 | 0.006 | 0.002 | 0.018 | 0.007 | 0.004 | 0.160 | 65 | 0.687 |
| 1.6 | 0.016 | 0.034 | 0.005 | 0.001 | 0.024 | 0.006 | 0.003 | 0.155 | 63.8 | 0.677 |
| 1.8 | 0.023 | 0.036 | 0.005 | 0.002 | 0.031 | 0.007 | 0.003 | 0.176 | 65.5 | 0.693 |
| 2.0 | 0.030 | 0.033 | 0.005 | 0.002 | 0.033 | 0.007 | 0.004 | 0.177 | 63 | 0.665 |
| 2.2 | 0.026 | 0.023 | 0.003 | 0.001 | 0.028 | 0.005 | 0.002 | 0.135 | 52.7 | 0.555 |
| 2.4 | 0.016 | 0.016 | 0.002 | 0.001 | 0.021 | 0.002 | 0.002 | 0.086 | 41.1 | 0.44 |
| 2.6 | 0.011 | 0.017 | 0.002 | 0.001 | 0.023 | 0.001 | 0.003 | 0.075 | 35.1 | 0.397 |
| 2.8 | 0.010 | 0.016 | 0.002 | 0.003 | 0.025 | 0.001 | 0.003 | 0.072 | 35 | 0.418 |
| 3.0 | 0.014 | 0.016 | 0.002 | 0.004 | 0.028 | 0.001 | 0.003 | 0.078 | 37.6 | 0.463 |
| 3.2 | 0.021 | 0.017 | 0.002 | 0.004 | 0.033 | 0.001 | 0.004 | 0.094 | 38.6 | 0.481 |
| 3.4 | 0.020 | 0.014 | 0.002 | 0.003 | 0.027 | 0.001 | 0.004 | 0.078 | 32.6 | 0.414 |
| 3.6 | 0.010 | 0.007 | 0.001 | 0.001 | 0.013 | 0.000 | 0.002 | 0.037 | 22.4 | 0.319 |
| 3.8 | 0.002 | 0.002 | 0.000 | 0.002 | 0.003 | 0.000 | 0.002 | 0.010 | 21.1 | 0.435 |
| 4.0 | 0.002 | 0.003 | 0.001 | 0.013 | 0.001 | 0.000 | 0.010 | 0.018 | 40.7 | 1.01 |
| 4.2 | 0.006 | 0.010 | 0.003 | 0.043 | 0.002 | 0.001 | 0.028 | 0.054 | 76.3 | 1.93 |
| 4.4 | 0.013 | 0.017 | 0.004 | 0.081 | 0.004 | 0.002 | 0.037 | 0.094 | 102 | 2.55 |
| 4.6 | 0.013 | 0.017 | 0.003 | 0.076 | 0.004 | 0.002 | 0.028 | 0.086 | 92.9 | 2.3 |
| 4.8 | 0.006 | 0.008 | 0.001 | 0.032 | 0.002 | 0.001 | 0.012 | 0.037 | 56.4 | 1.39 |
| 5.0 | 0.001 | 0.001 | 0.000 | 0.005 | 0.000 | 0.000 | 0.002 | 0.006 | 22.3 | 0.546 |
| 5.2 | 0.000 | 0.000 | 0.000 | 0.000 | 0.000 | 0.000 | 0.000 | 0.000 | 5.52 | 0.135 |
| 9.0 | 0.000 | 0.001 | 0.000 | 0.000 | 0.001 | 0.000 | 0.015 | 0.000 | 80 | 2.57 |
| 9.2 | 0.003 | 0.009 | 0.002 | 0.000 | 0.010 | 0.002 | 0.165 | 0.001 | 213 | 6.83 |
| 9.4 | 0.011 | 0.022 | 0.005 | 0.001 | 0.026 | 0.006 | 0.436 | 0.002 | 330 | 10.6 |
| 9.6 | 0.012 | 0.015 | 0.004 | 0.004 | 0.021 | 0.004 | 0.349 | 0.002 | 310 | 9.94 |
| 9.8 | 0.004 | 0.004 | 0.001 | 0.004 | 0.007 | 0.001 | 0.108 | 0.001 | 193 | 6.17 |
| 10.0 | 0.002 | 0.003 | 0.001 | 0.008 | 0.004 | 0.000 | 0.066 | 0.001 | 107 | 3.4 |
| 10.2 | 0.002 | 0.003 | 0.001 | 0.009 | 0.004 | 0.000 | 0.062 | 0.002 | 76.7 | 2.44 |
| 10.4 | 0.001 | 0.002 | 0.000 | 0.010 | 0.002 | 0.000 | 0.044 | 0.001 | 74 | 2.34 |
| 10.6 | 0.003 | 0.003 | 0.001 | 0.018 | 0.002 | 0.000 | 0.072 | 0.002 | 85.9 | 2.71 |
| 10.8 | 0.004 | 0.003 | 0.001 | 0.023 | 0.001 | 0.000 | 0.080 | 0.003 | 95.8 | 3.02 |
| 11.0 | 0.004 | 0.003 | 0.000 | 0.026 | 0.001 | 0.000 | 0.084 | 0.003 | 85.1 | 2.68 |
| 11.2 | 0.002 | 0.001 | 0.000 | 0.011 | 0.000 | 0.000 | 0.034 | 0.001 | 52.2 | 1.65 |
| 11.4 | 0.000 | 0.000 | 0.000 | 0.001 | 0.000 | 0.000 | 0.004 | 0.000 | 20.2 | 0.637 |

The peaks at 1.5 keV are below. A peak's place in LAK is the energy that has the same share of the electrons above it.

| Phase | Binding energy (eV) | In LAK (eV) | Height (b/eV per atom) | Made of |
| --- | --- | --- | --- | --- |
| Li3AlP2 | 1.1 ± <0.1 | 1.1 | 69.9 | P p 90% |
| Li3AlP2 | 4.5 ± <0.1 | 4.5 | 102 | Al s 45%, P s 30%, P p 24% |
| Li3AlP2 | 9.5 ± 0.1 | 9.6 | 339 | P s 98% |
| Li3AlP2 | 10.8 ± 0.1 | 10.9 | 95.8 | P s 83%, Al s 16% |

### FeP, a competing phase

In r²SCAN, on a 12×7×7 mesh, the Fermi level is at 11.9600 eV. The settings and the last cycles are below, and then, as a sample of VASP's projections, those of the highest filled band of spin up at the first k-point. The atoms are 4 P, 4 Fe, in that order.

```
ENCUT = 500
ISMEAR = 0
SIGMA = 0.1
ISPIN = 2
METAGGA = R2SCAN
LORBIT = 1
RWIGS = 1.1 1.32

       N       E                     dE             d eps       ncg     rms          rms(c)
DAV:  16    -0.101576855900E+03   -0.60190E-05   -0.10615E-04 27088   0.165E-01    0.172E-02
DAV:  17    -0.101576859189E+03   -0.32890E-05   -0.34588E-05 22176   0.116E-01
   1 F= -.10157686E+03 E0= -.10157143E+03  d E =-.108646E-01  mag=     1.9599

band    43 # energy   11.29241451 # occ.  1.00000000
ion      s     py     pz     px    dxy    dyz    dz2    dxz  x2-y2  fy3x2   fxyz   fyz2    fz3   fxz2   fzx2    fx3    tot
    1  0.001  0.000  0.007  0.000  0.000  0.000  0.000  0.003  0.000  0.000  0.000  0.000  0.000  0.000  0.000  0.000  0.012
    2  0.001  0.000  0.007  0.000  0.000  0.000  0.000  0.003  0.000  0.000  0.000  0.000  0.000  0.000  0.000  0.000  0.012
    3  0.001  0.000  0.007  0.000  0.000  0.000  0.000  0.003  0.000  0.000  0.000  0.000  0.000  0.000  0.000  0.000  0.012
    4  0.001  0.000  0.007  0.000  0.000  0.000  0.000  0.003  0.000  0.000  0.000  0.000  0.000  0.000  0.000  0.000  0.012
    5  0.000  0.000  0.000  0.005  0.000  0.000  0.000  0.221  0.000  0.000  0.000  0.000  0.000  0.000  0.000  0.000  0.226
    6  0.000  0.000  0.000  0.005  0.000  0.000  0.000  0.221  0.000  0.000  0.000  0.000  0.000  0.000  0.000  0.000  0.226
    7  0.000  0.000  0.000  0.005  0.000  0.000  0.000  0.221  0.000  0.000  0.000  0.000  0.000  0.000  0.000  0.000  0.226
    8  0.000  0.000  0.000  0.005  0.000  0.000  0.000  0.221  0.000  0.000  0.000  0.000  0.000  0.000  0.000  0.000  0.226
tot    0.004  0.000  0.027  0.020  0.000  0.000  0.000  0.895  0.001  0.000  0.000  0.000  0.000  0.001  0.001  0.002  0.951
```

In LAK, on a 12×7×7 mesh, the Fermi level is at 12.2127 eV. The settings and the last cycles are below, and then, as a sample of VASP's projections, those of the highest filled band of spin up at the first k-point. The atoms are 4 P, 4 Fe, in that order.

```
ENCUT = 500
ISMEAR = 0
SIGMA = 0.1
ISPIN = 2
METAGGA = LAK
LORBIT = 1
RWIGS = 1.1 1.32

       N       E                     dE             d eps       ncg     rms          rms(c)
DAV:  22    -0.859813439270E+01   -0.97054E-05   -0.38151E-06 19328   0.674E-02    0.212E-03
DAV:  23    -0.859813586629E+01   -0.14736E-05   -0.32085E-06 18944   0.534E-02
   1 F= -.85981359E+01 E0= -.85931386E+01  d E =-.999452E-02  mag=     2.0641

band    43 # energy   11.43675223 # occ.  1.00000000
ion      s     py     pz     px    dxy    dyz    dz2    dxz  x2-y2  fy3x2   fxyz   fyz2    fz3   fxz2   fzx2    fx3    tot
    1  0.001  0.000  0.006  0.000  0.000  0.000  0.000  0.003  0.000  0.000  0.000  0.000  0.000  0.000  0.000  0.000  0.012
    2  0.001  0.000  0.006  0.000  0.000  0.000  0.000  0.003  0.000  0.000  0.000  0.000  0.000  0.000  0.000  0.000  0.012
    3  0.001  0.000  0.006  0.000  0.000  0.000  0.000  0.003  0.000  0.000  0.000  0.000  0.000  0.000  0.000  0.000  0.012
    4  0.001  0.000  0.006  0.000  0.000  0.000  0.000  0.003  0.000  0.000  0.000  0.000  0.000  0.000  0.000  0.000  0.012
    5  0.000  0.000  0.000  0.005  0.000  0.000  0.000  0.221  0.000  0.000  0.000  0.000  0.000  0.000  0.000  0.000  0.226
    6  0.000  0.000  0.000  0.005  0.000  0.000  0.000  0.221  0.000  0.000  0.000  0.000  0.000  0.000  0.000  0.000  0.226
    7  0.000  0.000  0.000  0.005  0.000  0.000  0.000  0.221  0.000  0.000  0.000  0.000  0.000  0.000  0.000  0.000  0.226
    8  0.000  0.000  0.000  0.005  0.000  0.000  0.000  0.221  0.000  0.000  0.000  0.000  0.000  0.000  0.000  0.000  0.226
tot    0.003  0.000  0.026  0.020  0.000  0.000  0.002  0.896  0.000  0.000  0.000  0.000  0.000  0.001  0.001  0.002  0.952
```

The filled states of r²SCAN, per eV and atom, summed from VASP's projections with a Gaussian of standard deviation 0.15 eV, and the two spectra in barns per eV and atom, are below. Rows with next to no filled states are left out.

| Binding energy (eV) | P s | P p | P d | Fe s | Fe p | Fe d | Fe f | At 1.5 keV | At 6 keV |
| --- | --- | --- | --- | --- | --- | --- | --- | --- | --- |
| -0.4 | 0.000 | 0.000 | 0.000 | 0.000 | 0.000 | 0.002 | 0.000 | 7.83 | 0.047 |
| -0.2 | 0.000 | 0.002 | 0.000 | 0.000 | 0.001 | 0.028 | 0.000 | 29.2 | 0.172 |
| 0.0 | 0.001 | 0.008 | 0.002 | 0.001 | 0.005 | 0.146 | 0.001 | 72.4 | 0.415 |
| 0.2 | 0.002 | 0.013 | 0.005 | 0.001 | 0.008 | 0.291 | 0.001 | 135 | 0.746 |
| 0.4 | 0.003 | 0.014 | 0.010 | 0.002 | 0.012 | 0.466 | 0.002 | 218 | 1.16 |
| 0.6 | 0.003 | 0.018 | 0.018 | 0.003 | 0.017 | 0.777 | 0.002 | 316 | 1.62 |
| 0.8 | 0.003 | 0.023 | 0.022 | 0.004 | 0.020 | 1.018 | 0.003 | 399 | 2.02 |
| 1.0 | 0.003 | 0.025 | 0.025 | 0.006 | 0.020 | 1.152 | 0.003 | 436 | 2.19 |
| 1.2 | 0.002 | 0.024 | 0.024 | 0.006 | 0.016 | 1.050 | 0.003 | 414 | 2.09 |
| 1.4 | 0.002 | 0.021 | 0.020 | 0.004 | 0.013 | 0.824 | 0.003 | 361 | 1.82 |
| 1.6 | 0.001 | 0.021 | 0.020 | 0.004 | 0.013 | 0.724 | 0.003 | 320 | 1.62 |
| 1.8 | 0.001 | 0.023 | 0.021 | 0.003 | 0.014 | 0.713 | 0.003 | 302 | 1.53 |
| 2.0 | 0.001 | 0.026 | 0.021 | 0.003 | 0.016 | 0.699 | 0.003 | 295 | 1.51 |
| 2.2 | 0.001 | 0.027 | 0.022 | 0.003 | 0.017 | 0.672 | 0.003 | 290 | 1.52 |
| 2.4 | 0.001 | 0.032 | 0.022 | 0.004 | 0.020 | 0.674 | 0.003 | 284 | 1.55 |
| 2.6 | 0.002 | 0.041 | 0.022 | 0.004 | 0.022 | 0.631 | 0.003 | 270 | 1.55 |
| 2.8 | 0.002 | 0.049 | 0.019 | 0.004 | 0.026 | 0.520 | 0.003 | 245 | 1.52 |
| 3.0 | 0.003 | 0.061 | 0.016 | 0.004 | 0.031 | 0.420 | 0.003 | 228 | 1.55 |
| 3.2 | 0.004 | 0.081 | 0.016 | 0.004 | 0.040 | 0.395 | 0.003 | 235 | 1.76 |
| 3.4 | 0.005 | 0.121 | 0.017 | 0.004 | 0.059 | 0.426 | 0.004 | 273 | 2.21 |
| 3.6 | 0.006 | 0.194 | 0.020 | 0.006 | 0.090 | 0.533 | 0.006 | 322 | 2.75 |
| 3.8 | 0.006 | 0.237 | 0.020 | 0.010 | 0.094 | 0.572 | 0.007 | 343 | 3.02 |
| 4.0 | 0.006 | 0.217 | 0.015 | 0.011 | 0.070 | 0.484 | 0.006 | 321 | 2.91 |
| 4.2 | 0.006 | 0.194 | 0.010 | 0.012 | 0.053 | 0.397 | 0.006 | 282 | 2.67 |
| 4.4 | 0.006 | 0.187 | 0.009 | 0.015 | 0.049 | 0.357 | 0.005 | 246 | 2.48 |
| 4.6 | 0.005 | 0.153 | 0.007 | 0.016 | 0.041 | 0.270 | 0.004 | 211 | 2.33 |
| 4.8 | 0.005 | 0.138 | 0.006 | 0.019 | 0.038 | 0.208 | 0.004 | 183 | 2.27 |
| 5.0 | 0.006 | 0.136 | 0.006 | 0.023 | 0.039 | 0.174 | 0.004 | 167 | 2.3 |
| 5.2 | 0.007 | 0.131 | 0.006 | 0.025 | 0.038 | 0.152 | 0.003 | 156 | 2.33 |
| 5.4 | 0.008 | 0.123 | 0.005 | 0.025 | 0.035 | 0.137 | 0.003 | 144 | 2.28 |
| 5.6 | 0.009 | 0.108 | 0.004 | 0.024 | 0.031 | 0.113 | 0.003 | 127 | 2.11 |
| 5.8 | 0.009 | 0.085 | 0.003 | 0.019 | 0.022 | 0.085 | 0.002 | 110 | 1.9 |
| 6.0 | 0.009 | 0.075 | 0.002 | 0.017 | 0.018 | 0.069 | 0.002 | 102 | 1.85 |
| 6.2 | 0.011 | 0.091 | 0.003 | 0.023 | 0.021 | 0.079 | 0.002 | 108 | 2.06 |
| 6.4 | 0.014 | 0.104 | 0.003 | 0.031 | 0.023 | 0.090 | 0.002 | 118 | 2.32 |
| 6.6 | 0.015 | 0.101 | 0.003 | 0.030 | 0.022 | 0.083 | 0.002 | 121 | 2.43 |
| 6.8 | 0.015 | 0.098 | 0.002 | 0.028 | 0.021 | 0.076 | 0.002 | 119 | 2.45 |
| 7.0 | 0.015 | 0.101 | 0.002 | 0.031 | 0.023 | 0.071 | 0.002 | 118 | 2.51 |
| 7.2 | 0.013 | 0.101 | 0.002 | 0.033 | 0.025 | 0.062 | 0.002 | 119 | 2.61 |
| 7.4 | 0.011 | 0.106 | 0.002 | 0.038 | 0.026 | 0.059 | 0.001 | 121 | 2.73 |
| 7.6 | 0.010 | 0.116 | 0.003 | 0.046 | 0.027 | 0.060 | 0.001 | 119 | 2.78 |
| 7.8 | 0.008 | 0.101 | 0.002 | 0.041 | 0.022 | 0.051 | 0.001 | 109 | 2.59 |
| 8.0 | 0.007 | 0.079 | 0.001 | 0.035 | 0.016 | 0.041 | 0.001 | 89.6 | 2.19 |
| 8.2 | 0.005 | 0.062 | 0.001 | 0.030 | 0.012 | 0.031 | 0.000 | 65.8 | 1.66 |
| 8.4 | 0.002 | 0.029 | 0.000 | 0.016 | 0.005 | 0.013 | 0.000 | 39.2 | 1.02 |
| 8.6 | 0.001 | 0.007 | 0.000 | 0.005 | 0.001 | 0.003 | 0.000 | 17.2 | 0.468 |
| 8.8 | 0.000 | 0.001 | 0.000 | 0.001 | 0.000 | 0.001 | 0.000 | 5.42 | 0.154 |
| 10.6 | 0.003 | 0.000 | 0.000 | 0.000 | 0.000 | 0.001 | 0.000 | 27.5 | 0.811 |
| 10.8 | 0.041 | 0.001 | 0.000 | 0.001 | 0.005 | 0.010 | 0.001 | 87.7 | 2.59 |
| 11.0 | 0.147 | 0.004 | 0.001 | 0.004 | 0.019 | 0.035 | 0.002 | 182 | 5.42 |
| 11.2 | 0.231 | 0.007 | 0.002 | 0.012 | 0.032 | 0.051 | 0.003 | 266 | 7.99 |
| 11.4 | 0.255 | 0.010 | 0.002 | 0.019 | 0.036 | 0.050 | 0.003 | 295 | 8.93 |
| 11.6 | 0.200 | 0.010 | 0.002 | 0.020 | 0.030 | 0.035 | 0.002 | 266 | 8.12 |
| 11.8 | 0.147 | 0.009 | 0.001 | 0.019 | 0.023 | 0.023 | 0.002 | 214 | 6.62 |
| 12.0 | 0.118 | 0.008 | 0.001 | 0.018 | 0.018 | 0.017 | 0.001 | 171 | 5.34 |
| 12.2 | 0.096 | 0.008 | 0.001 | 0.017 | 0.015 | 0.012 | 0.001 | 140 | 4.41 |
| 12.4 | 0.081 | 0.007 | 0.001 | 0.015 | 0.012 | 0.009 | 0.001 | 116 | 3.68 |
| 12.6 | 0.070 | 0.006 | 0.000 | 0.011 | 0.010 | 0.008 | 0.001 | 94.8 | 3 |
| 12.8 | 0.048 | 0.004 | 0.000 | 0.007 | 0.007 | 0.006 | 0.000 | 76.7 | 2.42 |
| 13.0 | 0.045 | 0.004 | 0.000 | 0.006 | 0.007 | 0.005 | 0.000 | 69.2 | 2.17 |
| 13.2 | 0.053 | 0.004 | 0.000 | 0.007 | 0.008 | 0.005 | 0.000 | 72.5 | 2.28 |
| 13.4 | 0.059 | 0.005 | 0.000 | 0.009 | 0.009 | 0.005 | 0.000 | 78.5 | 2.48 |
| 13.6 | 0.059 | 0.005 | 0.000 | 0.009 | 0.009 | 0.004 | 0.000 | 83.1 | 2.64 |
| 13.8 | 0.064 | 0.005 | 0.000 | 0.009 | 0.010 | 0.004 | 0.000 | 87.9 | 2.81 |
| 14.0 | 0.069 | 0.005 | 0.000 | 0.011 | 0.011 | 0.004 | 0.000 | 93.1 | 3 |
| 14.2 | 0.069 | 0.005 | 0.000 | 0.013 | 0.010 | 0.003 | 0.000 | 97.5 | 3.17 |
| 14.4 | 0.075 | 0.005 | 0.000 | 0.016 | 0.010 | 0.003 | 0.000 | 99.5 | 3.27 |
| 14.6 | 0.070 | 0.004 | 0.000 | 0.016 | 0.009 | 0.003 | 0.000 | 96.3 | 3.2 |
| 14.8 | 0.064 | 0.003 | 0.000 | 0.016 | 0.008 | 0.002 | 0.000 | 88.2 | 2.97 |
| 15.0 | 0.054 | 0.003 | 0.000 | 0.016 | 0.006 | 0.001 | 0.000 | 77.6 | 2.65 |
| 15.2 | 0.046 | 0.002 | 0.000 | 0.015 | 0.004 | 0.001 | 0.000 | 66.5 | 2.3 |
| 15.4 | 0.038 | 0.001 | 0.000 | 0.013 | 0.003 | 0.001 | 0.000 | 56 | 1.96 |
| 15.6 | 0.031 | 0.001 | 0.000 | 0.012 | 0.002 | 0.000 | 0.000 | 46.5 | 1.65 |
| 15.8 | 0.027 | 0.001 | 0.000 | 0.011 | 0.001 | 0.000 | 0.000 | 37.2 | 1.33 |
| 16.0 | 0.018 | 0.000 | 0.000 | 0.008 | 0.001 | 0.000 | 0.000 | 26.5 | 0.958 |
| 16.2 | 0.010 | 0.000 | 0.000 | 0.004 | 0.000 | 0.000 | 0.000 | 15.4 | 0.559 |
| 16.4 | 0.002 | 0.000 | 0.000 | 0.001 | 0.000 | 0.000 | 0.000 | 6.57 | 0.24 |

The peaks at 1.5 keV are below. A peak's place in LAK is the energy that has the same share of the electrons above it.

| Phase | Binding energy (eV) | In LAK (eV) | Height (b/eV per atom) | Made of |
| --- | --- | --- | --- | --- |
| FeP | 1.0 ± 0.1 | 1.1 | 436 | Fe d 94% |
| FeP | 3.8 ± 0.1 | 3.9 | 343 | Fe d 59%, P p 20%, Fe p 17% |
| FeP | 11.4 ± 0.2 | 11.6 | 295 | P s 81% |
| FeP | 14.4 ± 0.3 | 14.7 | 99.5 | P s 78%, Fe s 13% |

### CrP, a competing phase

In r²SCAN, on a 11×7×6 mesh, the Fermi level is at 9.7308 eV. The settings and the last cycles are below, and then, as a sample of VASP's projections, those of the highest filled band of spin up at the first k-point. The atoms are 4 P, 4 Cr, in that order.

```
ENCUT = 500
ISMEAR = 0
SIGMA = 0.1
ISPIN = 2
METAGGA = R2SCAN
LORBIT = 1
RWIGS = 1.1 1.39

       N       E                     dE             d eps       ncg     rms          rms(c)
DAV:  16    -0.107389091752E+03    0.27917E-05   -0.12048E-04 28776   0.201E-01    0.284E-02
DAV:  17    -0.107389092390E+03   -0.63834E-06   -0.16235E-05 19016   0.809E-02
   1 F= -.10738909E+03 E0= -.10738255E+03  d E =-.130788E-01  mag=     9.9320

band    43 # energy    8.96881717 # occ.  1.00000000
ion      s     py     pz     px    dxy    dyz    dz2    dxz  x2-y2  fy3x2   fxyz   fyz2    fz3   fxz2   fzx2    fx3    tot
    1  0.001  0.000  0.003  0.000  0.000  0.000  0.000  0.003  0.000  0.000  0.000  0.000  0.000  0.000  0.000  0.000  0.007
    2  0.001  0.000  0.003  0.000  0.000  0.000  0.000  0.003  0.000  0.000  0.000  0.000  0.000  0.000  0.000  0.000  0.007
    3  0.001  0.000  0.003  0.000  0.000  0.000  0.000  0.003  0.000  0.000  0.000  0.000  0.000  0.000  0.000  0.000  0.007
    4  0.001  0.000  0.003  0.000  0.000  0.000  0.000  0.003  0.000  0.000  0.000  0.000  0.000  0.000  0.000  0.000  0.007
    5  0.000  0.000  0.000  0.002  0.000  0.000  0.000  0.227  0.000  0.000  0.000  0.000  0.000  0.000  0.000  0.000  0.230
    6  0.000  0.000  0.000  0.002  0.000  0.000  0.000  0.227  0.000  0.000  0.000  0.000  0.000  0.000  0.000  0.000  0.230
    7  0.000  0.000  0.000  0.002  0.000  0.000  0.000  0.227  0.000  0.000  0.000  0.000  0.000  0.000  0.000  0.000  0.230
    8  0.000  0.000  0.000  0.002  0.000  0.000  0.000  0.227  0.000  0.000  0.000  0.000  0.000  0.000  0.000  0.000  0.230
tot    0.003  0.000  0.013  0.007  0.000  0.000  0.001  0.920  0.001  0.000  0.000  0.000  0.000  0.001  0.000  0.002  0.949
```

In LAK, on a 11×7×6 mesh, the Fermi level is at 9.9752 eV. The settings and the last cycles are below, and then, as a sample of VASP's projections, those of the highest filled band of spin up at the first k-point. The atoms are 4 P, 4 Cr, in that order.

```
ENCUT = 500
ISMEAR = 0
SIGMA = 0.1
ISPIN = 2
METAGGA = LAK
LORBIT = 1
RWIGS = 1.1 1.39

       N       E                     dE             d eps       ncg     rms          rms(c)
DAV:  19    -0.278671014040E+02   -0.12702E-04   -0.15244E-05 18128   0.731E-02    0.625E-03
DAV:  20    -0.278671037904E+02   -0.23863E-05   -0.11458E-05 17224   0.481E-02
   1 F= -.27867104E+02 E0= -.27860524E+02  d E =-.131592E-01  mag=    10.0819

band    43 # energy    9.11464409 # occ.  1.00000000
ion      s     py     pz     px    dxy    dyz    dz2    dxz  x2-y2  fy3x2   fxyz   fyz2    fz3   fxz2   fzx2    fx3    tot
    1  0.000  0.000  0.000  0.000  0.003  0.000  0.000  0.000  0.000  0.000  0.001  0.000  0.000  0.000  0.000  0.000  0.004
    2  0.000  0.000  0.000  0.000  0.003  0.000  0.000  0.000  0.000  0.000  0.001  0.000  0.000  0.000  0.000  0.000  0.004
    3  0.000  0.000  0.000  0.000  0.003  0.000  0.000  0.000  0.000  0.000  0.001  0.000  0.000  0.000  0.000  0.000  0.004
    4  0.000  0.000  0.000  0.000  0.003  0.000  0.000  0.000  0.000  0.000  0.001  0.000  0.000  0.000  0.000  0.000  0.004
    5  0.000  0.000  0.000  0.000  0.232  0.003  0.000  0.000  0.000  0.000  0.000  0.000  0.000  0.000  0.000  0.000  0.235
    6  0.000  0.000  0.000  0.000  0.232  0.003  0.000  0.000  0.000  0.000  0.000  0.000  0.000  0.000  0.000  0.000  0.235
    7  0.000  0.000  0.000  0.000  0.232  0.003  0.000  0.000  0.000  0.000  0.000  0.000  0.000  0.000  0.000  0.000  0.235
    8  0.000  0.000  0.000  0.000  0.232  0.003  0.000  0.000  0.000  0.000  0.000  0.000  0.000  0.000  0.000  0.000  0.235
tot    0.000  0.002  0.000  0.000  0.938  0.014  0.000  0.000  0.000  0.000  0.002  0.000  0.000  0.000  0.000  0.000  0.957
```

The filled states of r²SCAN, per eV and atom, summed from VASP's projections with a Gaussian of standard deviation 0.15 eV, and the two spectra in barns per eV and atom, are below. Rows with next to no filled states are left out.

| Binding energy (eV) | P s | P p | P d | Cr s | Cr p | Cr d | Cr f | At 1.5 keV | At 6 keV |
| --- | --- | --- | --- | --- | --- | --- | --- | --- | --- |
| -0.4 | 0.000 | 0.000 | 0.000 | 0.000 | 0.000 | 0.002 | 0.000 | 3.78 | 0.0292 |
| -0.2 | 0.000 | 0.002 | 0.001 | 0.000 | 0.001 | 0.025 | 0.000 | 13.4 | 0.104 |
| 0.0 | 0.001 | 0.009 | 0.004 | 0.001 | 0.005 | 0.112 | 0.001 | 31.8 | 0.248 |
| 0.2 | 0.002 | 0.020 | 0.007 | 0.002 | 0.009 | 0.214 | 0.002 | 56.1 | 0.437 |
| 0.4 | 0.002 | 0.029 | 0.009 | 0.004 | 0.013 | 0.314 | 0.002 | 82.5 | 0.637 |
| 0.6 | 0.002 | 0.033 | 0.010 | 0.007 | 0.015 | 0.448 | 0.002 | 108 | 0.817 |
| 0.8 | 0.002 | 0.032 | 0.010 | 0.009 | 0.014 | 0.577 | 0.002 | 128 | 0.924 |
| 1.0 | 0.002 | 0.031 | 0.008 | 0.009 | 0.011 | 0.636 | 0.002 | 137 | 0.919 |
| 1.2 | 0.001 | 0.032 | 0.008 | 0.006 | 0.009 | 0.629 | 0.002 | 135 | 0.833 |
| 1.4 | 0.001 | 0.034 | 0.007 | 0.003 | 0.009 | 0.564 | 0.003 | 126 | 0.744 |
| 1.6 | 0.001 | 0.040 | 0.007 | 0.003 | 0.010 | 0.468 | 0.003 | 122 | 0.727 |
| 1.8 | 0.001 | 0.059 | 0.009 | 0.003 | 0.015 | 0.507 | 0.004 | 128 | 0.807 |
| 2.0 | 0.001 | 0.080 | 0.011 | 0.003 | 0.020 | 0.534 | 0.004 | 140 | 0.94 |
| 2.2 | 0.002 | 0.096 | 0.012 | 0.004 | 0.025 | 0.539 | 0.005 | 150 | 1.08 |
| 2.4 | 0.002 | 0.122 | 0.012 | 0.004 | 0.030 | 0.505 | 0.005 | 158 | 1.22 |
| 2.6 | 0.002 | 0.163 | 0.010 | 0.004 | 0.037 | 0.428 | 0.006 | 167 | 1.4 |
| 2.8 | 0.003 | 0.219 | 0.009 | 0.005 | 0.050 | 0.386 | 0.006 | 180 | 1.64 |
| 3.0 | 0.003 | 0.238 | 0.009 | 0.007 | 0.063 | 0.368 | 0.006 | 194 | 1.9 |
| 3.2 | 0.004 | 0.240 | 0.010 | 0.010 | 0.072 | 0.400 | 0.006 | 205 | 2.12 |
| 3.4 | 0.005 | 0.237 | 0.010 | 0.012 | 0.076 | 0.418 | 0.006 | 209 | 2.24 |
| 3.6 | 0.005 | 0.229 | 0.009 | 0.015 | 0.067 | 0.397 | 0.006 | 202 | 2.26 |
| 3.8 | 0.005 | 0.213 | 0.007 | 0.017 | 0.056 | 0.349 | 0.005 | 188 | 2.21 |
| 4.0 | 0.005 | 0.193 | 0.006 | 0.020 | 0.048 | 0.299 | 0.005 | 170 | 2.14 |
| 4.2 | 0.006 | 0.176 | 0.005 | 0.022 | 0.043 | 0.250 | 0.004 | 149 | 2.04 |
| 4.4 | 0.007 | 0.138 | 0.004 | 0.023 | 0.034 | 0.176 | 0.003 | 125 | 1.89 |
| 4.6 | 0.007 | 0.109 | 0.003 | 0.021 | 0.027 | 0.122 | 0.002 | 105 | 1.73 |
| 4.8 | 0.007 | 0.096 | 0.002 | 0.021 | 0.022 | 0.094 | 0.002 | 92.9 | 1.67 |
| 5.0 | 0.010 | 0.098 | 0.002 | 0.024 | 0.021 | 0.083 | 0.002 | 90.6 | 1.74 |
| 5.2 | 0.010 | 0.101 | 0.002 | 0.026 | 0.021 | 0.078 | 0.002 | 94.7 | 1.9 |
| 5.4 | 0.011 | 0.111 | 0.001 | 0.031 | 0.023 | 0.083 | 0.002 | 104 | 2.15 |
| 5.6 | 0.012 | 0.130 | 0.002 | 0.038 | 0.027 | 0.088 | 0.002 | 116 | 2.47 |
| 5.8 | 0.012 | 0.145 | 0.002 | 0.047 | 0.032 | 0.090 | 0.002 | 124 | 2.72 |
| 6.0 | 0.010 | 0.136 | 0.001 | 0.050 | 0.030 | 0.081 | 0.001 | 122 | 2.78 |
| 6.2 | 0.008 | 0.120 | 0.001 | 0.051 | 0.026 | 0.067 | 0.001 | 109 | 2.59 |
| 6.4 | 0.005 | 0.091 | 0.001 | 0.045 | 0.018 | 0.048 | 0.001 | 88.9 | 2.2 |
| 6.6 | 0.004 | 0.065 | 0.001 | 0.036 | 0.011 | 0.036 | 0.000 | 65.1 | 1.67 |
| 6.8 | 0.002 | 0.036 | 0.000 | 0.022 | 0.006 | 0.022 | 0.000 | 41.7 | 1.1 |
| 7.0 | 0.001 | 0.017 | 0.000 | 0.011 | 0.002 | 0.012 | 0.000 | 22.5 | 0.608 |
| 7.2 | 0.000 | 0.005 | 0.000 | 0.004 | 0.000 | 0.004 | 0.000 | 9.77 | 0.27 |
| 7.4 | 0.000 | 0.001 | 0.000 | 0.001 | 0.000 | 0.001 | 0.000 | 3.17 | 0.0898 |
| 10.2 | 0.002 | 0.000 | 0.000 | 0.000 | 0.000 | 0.000 | 0.000 | 27.7 | 0.853 |
| 10.4 | 0.039 | 0.000 | 0.000 | 0.000 | 0.004 | 0.008 | 0.000 | 99.9 | 3.09 |
| 10.6 | 0.184 | 0.001 | 0.000 | 0.003 | 0.018 | 0.034 | 0.002 | 232 | 7.18 |
| 10.8 | 0.365 | 0.003 | 0.000 | 0.010 | 0.035 | 0.059 | 0.004 | 361 | 11.2 |
| 11.0 | 0.394 | 0.004 | 0.001 | 0.015 | 0.039 | 0.054 | 0.004 | 401 | 12.5 |
| 11.2 | 0.286 | 0.004 | 0.001 | 0.016 | 0.031 | 0.032 | 0.003 | 346 | 10.9 |
| 11.4 | 0.193 | 0.004 | 0.000 | 0.015 | 0.022 | 0.017 | 0.002 | 261 | 8.23 |
| 11.6 | 0.145 | 0.003 | 0.000 | 0.014 | 0.017 | 0.011 | 0.001 | 196 | 6.24 |
| 11.8 | 0.121 | 0.003 | 0.000 | 0.013 | 0.015 | 0.008 | 0.001 | 158 | 5.05 |
| 12.0 | 0.102 | 0.003 | 0.000 | 0.013 | 0.013 | 0.005 | 0.001 | 136 | 4.37 |
| 12.2 | 0.091 | 0.002 | 0.000 | 0.014 | 0.011 | 0.004 | 0.001 | 125 | 4.04 |
| 12.4 | 0.096 | 0.003 | 0.000 | 0.017 | 0.011 | 0.003 | 0.001 | 119 | 3.89 |
| 12.6 | 0.087 | 0.002 | 0.000 | 0.017 | 0.009 | 0.002 | 0.000 | 110 | 3.62 |
| 12.8 | 0.069 | 0.002 | 0.000 | 0.016 | 0.006 | 0.001 | 0.000 | 95.4 | 3.18 |
| 13.0 | 0.061 | 0.001 | 0.000 | 0.016 | 0.005 | 0.001 | 0.000 | 82 | 2.77 |
| 13.2 | 0.053 | 0.001 | 0.000 | 0.015 | 0.004 | 0.001 | 0.000 | 70.1 | 2.39 |
| 13.4 | 0.041 | 0.001 | 0.000 | 0.013 | 0.002 | 0.000 | 0.000 | 58.2 | 2 |
| 13.6 | 0.035 | 0.000 | 0.000 | 0.012 | 0.001 | 0.000 | 0.000 | 46.6 | 1.62 |
| 13.8 | 0.026 | 0.000 | 0.000 | 0.009 | 0.001 | 0.000 | 0.000 | 34.2 | 1.19 |
| 14.0 | 0.014 | 0.000 | 0.000 | 0.005 | 0.000 | 0.000 | 0.000 | 20.8 | 0.731 |
| 14.2 | 0.004 | 0.000 | 0.000 | 0.002 | 0.000 | 0.000 | 0.000 | 9.6 | 0.338 |
| 14.4 | 0.000 | 0.000 | 0.000 | 0.000 | 0.000 | 0.000 | 0.000 | 3.05 | 0.107 |

The peaks at 1.5 keV are below. A peak's place in LAK is the energy that has the same share of the electrons above it.

| Phase | Binding energy (eV) | In LAK (eV) | Height (b/eV per atom) | Made of |
| --- | --- | --- | --- | --- |
| CrP | 1.0 ± 0.1 | 1.1 | 137 | Cr d 82% |
| CrP | 3.4 ± 0.1 | 3.5 | 209 | P p 36%, Cr d 36%, Cr p 21% |
| CrP | 5.9 ± 0.2 | 6.1 | 125 | P p 35%, Cr s 29%, Cr p 15%, Cr d 12% |
| CrP | 11.0 ± 0.3 | 11.3 | 401 | P s 90% |

### ScP, a competing phase

In r²SCAN, on a 12×12×12 mesh, the Fermi level is at 7.4024 eV. The settings and the last cycles are below, and then, as a sample of VASP's projections, those of the highest filled band at the first k-point. The atoms are 1 P, 1 Sc, in that order.

```
ENCUT = 500
ISMEAR = 0
SIGMA = 0.1
METAGGA = R2SCAN
LORBIT = 1
RWIGS = 1.1 1.45

       N       E                     dE             d eps       ncg     rms          rms(c)
DAV:   6    -0.262039035804E+02    0.50706E-05   -0.22597E-05  3792   0.822E-02    0.601E-03
DAV:   7    -0.262039033853E+02    0.19514E-06   -0.12509E-06  2088   0.306E-02
   1 F= -.26203903E+02 E0= -.26203189E+02  d E =-.142949E-02

band     5 # energy   -4.40909573 # occ.  2.00000000
ion      s     py     pz     px    dxy    dyz    dz2    dxz  x2-y2  fy3x2   fxyz   fyz2    fz3   fxz2   fzx2    fx3    tot
    1  0.416  0.000  0.000  0.000  0.000  0.000  0.000  0.000  0.000  0.000  0.000  0.000  0.000  0.000  0.000  0.000  0.416
    2  0.091  0.000  0.000  0.000  0.000  0.000  0.000  0.000  0.000  0.000  0.000  0.000  0.000  0.000  0.000  0.000  0.091
tot    0.506  0.000  0.000  0.000  0.000  0.000  0.000  0.000  0.000  0.000  0.000  0.000  0.000  0.000  0.000  0.000  0.506
```

In LAK, on a 12×12×12 mesh, the Fermi level is at 7.5598 eV. The settings and the last cycles are below, and then, as a sample of VASP's projections, those of the highest filled band at the first k-point. The atoms are 1 P, 1 Sc, in that order.

```
ENCUT = 500
ISMEAR = 0
SIGMA = 0.1
METAGGA = LAK
LORBIT = 1
RWIGS = 1.1 1.45

       N       E                     dE             d eps       ncg     rms          rms(c)
DAV:   8    -0.105290745808E+02   -0.20973E-05   -0.25883E-05  3408   0.510E-02    0.218E-03
DAV:   9    -0.105290762608E+02   -0.16800E-05   -0.87237E-07  2176   0.111E-02
   1 F= -.10529076E+02 E0= -.10528392E+02  d E =-.136800E-02

band     5 # energy   -4.47833001 # occ.  2.00000000
ion      s     py     pz     px    dxy    dyz    dz2    dxz  x2-y2  fy3x2   fxyz   fyz2    fz3   fxz2   fzx2    fx3    tot
    1  0.413  0.000  0.000  0.000  0.000  0.000  0.000  0.000  0.000  0.000  0.000  0.000  0.000  0.000  0.000  0.000  0.413
    2  0.090  0.000  0.000  0.000  0.000  0.000  0.000  0.000  0.000  0.000  0.000  0.000  0.000  0.000  0.000  0.000  0.090
tot    0.503  0.000  0.000  0.000  0.000  0.000  0.000  0.000  0.000  0.000  0.000  0.000  0.000  0.000  0.000  0.000  0.503
```

The filled states of r²SCAN, per eV and atom, summed from VASP's projections with a Gaussian of standard deviation 0.15 eV, and the two spectra in barns per eV and atom, are below. Rows with next to no filled states are left out.

| Binding energy (eV) | P s | P p | Sc s | Sc p | Sc d | Sc f | At 1.5 keV | At 6 keV |
| --- | --- | --- | --- | --- | --- | --- | --- | --- |
| -0.4 | 0.000 | 0.000 | 0.000 | 0.000 | 0.000 | 0.000 | 0.631 | 0.00593 |
| -0.2 | 0.000 | 0.003 | 0.000 | 0.000 | 0.005 | 0.000 | 1.99 | 0.0192 |
| 0.0 | 0.000 | 0.007 | 0.000 | 0.001 | 0.013 | 0.001 | 4.67 | 0.0452 |
| 0.2 | 0.000 | 0.016 | 0.000 | 0.002 | 0.018 | 0.001 | 9.05 | 0.0864 |
| 0.4 | 0.000 | 0.036 | 0.000 | 0.003 | 0.032 | 0.002 | 14.8 | 0.14 |
| 0.6 | 0.000 | 0.044 | 0.000 | 0.004 | 0.035 | 0.002 | 22 | 0.211 |
| 0.8 | 0.000 | 0.065 | 0.000 | 0.007 | 0.042 | 0.003 | 33.5 | 0.329 |
| 1.0 | 0.001 | 0.115 | 0.001 | 0.014 | 0.066 | 0.005 | 50.5 | 0.505 |
| 1.2 | 0.001 | 0.151 | 0.001 | 0.019 | 0.084 | 0.006 | 71.3 | 0.725 |
| 1.4 | 0.002 | 0.207 | 0.003 | 0.025 | 0.127 | 0.007 | 96 | 0.988 |
| 1.6 | 0.001 | 0.269 | 0.004 | 0.032 | 0.177 | 0.008 | 125 | 1.28 |
| 1.8 | 0.001 | 0.342 | 0.005 | 0.035 | 0.251 | 0.008 | 157 | 1.61 |
| 2.0 | 0.003 | 0.466 | 0.008 | 0.037 | 0.380 | 0.008 | 182 | 1.88 |
| 2.2 | 0.003 | 0.435 | 0.011 | 0.034 | 0.354 | 0.006 | 177 | 1.91 |
| 2.4 | 0.003 | 0.289 | 0.012 | 0.037 | 0.201 | 0.004 | 147 | 1.69 |
| 2.6 | 0.004 | 0.209 | 0.009 | 0.037 | 0.127 | 0.003 | 116 | 1.42 |
| 2.8 | 0.004 | 0.163 | 0.007 | 0.034 | 0.087 | 0.002 | 96 | 1.26 |
| 3.0 | 0.006 | 0.153 | 0.010 | 0.034 | 0.070 | 0.002 | 84.9 | 1.21 |
| 3.2 | 0.006 | 0.123 | 0.012 | 0.027 | 0.051 | 0.002 | 77 | 1.21 |
| 3.4 | 0.006 | 0.090 | 0.012 | 0.017 | 0.035 | 0.001 | 80.1 | 1.39 |
| 3.6 | 0.010 | 0.146 | 0.022 | 0.031 | 0.049 | 0.002 | 104 | 1.91 |
| 3.8 | 0.012 | 0.237 | 0.039 | 0.053 | 0.070 | 0.002 | 133 | 2.52 |
| 4.0 | 0.011 | 0.232 | 0.052 | 0.042 | 0.072 | 0.002 | 133 | 2.67 |
| 4.2 | 0.007 | 0.134 | 0.041 | 0.015 | 0.045 | 0.001 | 104 | 2.25 |
| 4.4 | 0.004 | 0.090 | 0.034 | 0.008 | 0.029 | 0.001 | 72.4 | 1.68 |
| 4.6 | 0.002 | 0.062 | 0.025 | 0.004 | 0.020 | 0.000 | 49.1 | 1.2 |
| 4.8 | 0.001 | 0.040 | 0.018 | 0.002 | 0.012 | 0.000 | 31.9 | 0.806 |
| 5.0 | 0.000 | 0.023 | 0.011 | 0.001 | 0.007 | 0.000 | 18.2 | 0.47 |
| 5.2 | 0.000 | 0.006 | 0.003 | 0.000 | 0.002 | 0.000 | 8 | 0.21 |
| 5.4 | 0.000 | 0.000 | 0.000 | 0.000 | 0.000 | 0.000 | 2.39 | 0.0632 |
| 9.4 | 0.010 | 0.000 | 0.000 | 0.001 | 0.001 | 0.000 | 95.2 | 3.02 |
| 9.6 | 0.169 | 0.000 | 0.001 | 0.010 | 0.014 | 0.001 | 288 | 9.16 |
| 9.8 | 0.614 | 0.001 | 0.005 | 0.037 | 0.049 | 0.005 | 513 | 16.3 |
| 10.0 | 0.629 | 0.001 | 0.012 | 0.037 | 0.047 | 0.004 | 568 | 18.1 |
| 10.2 | 0.348 | 0.002 | 0.013 | 0.021 | 0.021 | 0.002 | 441 | 14.1 |
| 10.4 | 0.213 | 0.002 | 0.014 | 0.014 | 0.008 | 0.001 | 290 | 9.3 |
| 10.6 | 0.143 | 0.001 | 0.013 | 0.009 | 0.003 | 0.001 | 195 | 6.28 |
| 10.8 | 0.115 | 0.001 | 0.013 | 0.006 | 0.002 | 0.001 | 142 | 4.62 |
| 11.0 | 0.084 | 0.001 | 0.011 | 0.004 | 0.001 | 0.000 | 109 | 3.56 |
| 11.2 | 0.068 | 0.001 | 0.011 | 0.003 | 0.000 | 0.000 | 83 | 2.74 |
| 11.4 | 0.048 | 0.000 | 0.008 | 0.001 | 0.000 | 0.000 | 60.3 | 2 |
| 11.6 | 0.031 | 0.000 | 0.006 | 0.001 | 0.000 | 0.000 | 38.6 | 1.29 |
| 11.8 | 0.012 | 0.000 | 0.002 | 0.000 | 0.000 | 0.000 | 19.6 | 0.656 |
| 12.0 | 0.002 | 0.000 | 0.000 | 0.000 | 0.000 | 0.000 | 7.04 | 0.236 |
| 28.6 | 0.000 | 0.000 | 0.000 | 0.011 | 0.000 | 0.000 | 626 | 8.27 |
| 28.8 | 0.000 | 0.000 | 0.000 | 0.516 | 0.000 | 0.000 | 2490 | 32.9 |
| 29.0 | 0.001 | 0.002 | 0.000 | 4.496 | 0.000 | 0.000 | 5390 | 71.2 |
| 29.2 | 0.003 | 0.003 | 0.000 | 7.161 | 0.000 | 0.000 | 6370 | 84.2 |
| 29.4 | 0.001 | 0.001 | 0.000 | 2.114 | 0.000 | 0.000 | 4110 | 54.4 |
| 29.6 | 0.000 | 0.000 | 0.000 | 0.116 | 0.000 | 0.000 | 1450 | 19.2 |
| 29.8 | 0.000 | 0.000 | 0.000 | 0.001 | 0.000 | 0.000 | 280 | 3.7 |

The peaks at 1.5 keV are below. A peak's place in LAK is the energy that has the same share of the electrons above it.

| Phase | Binding energy (eV) | In LAK (eV) | Height (b/eV per atom) | Made of |
| --- | --- | --- | --- | --- |
| ScP | 2.1 ± 0.1 | 2.2 | 184 | P p 72%, Sc p 12%, Sc d 11% |
| ScP | 3.9 ± 0.1 | 4.0 | 137 | P p 48%, Sc s 24%, Sc p 17% |
| ScP | 9.9 ± 0.2 | 10.1 | 569 | P s 95% |
| ScP | 29.2 ± 0.5 | 29.7 | 6370 | Sc p 100% |

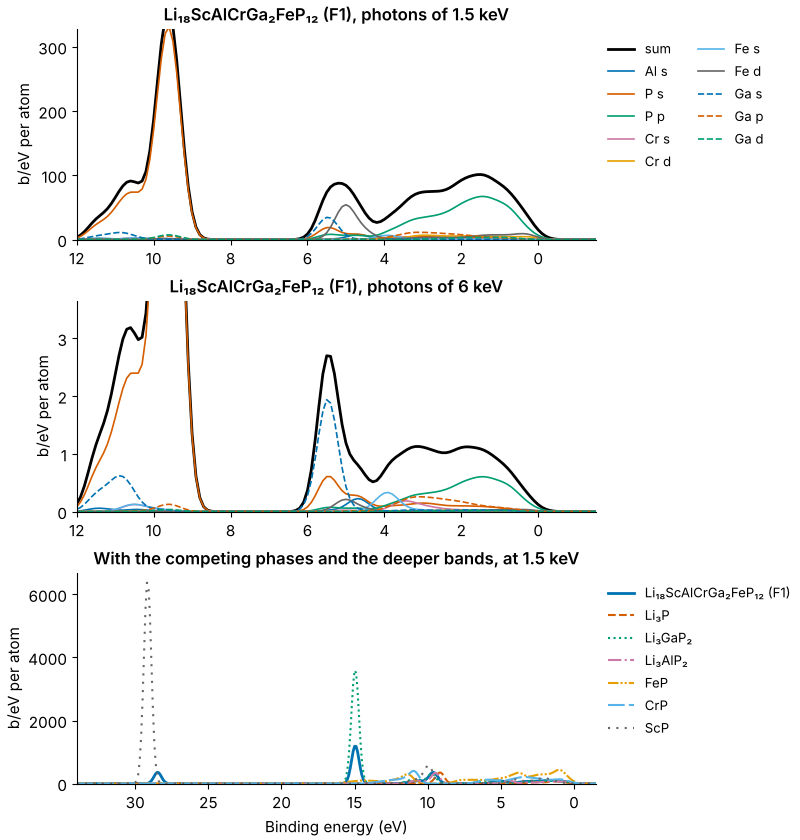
The valence photoemission of Li18ScAlCrGa2FeP12 (F1) in r²SCAN+U (with no U in FeP and CrP) without spin–orbit coupling, by orbital at two photon energies, and beside its competing phases. Each crystal's energies are counted from its own valence top, or Fermi level if it has no gap, and lines are drawn 0.6 eV wide. The first two panels are scaled to the upper band, so a deeper peak may run off them.

### Wall times

Each is the whole time from the start to the converged result. Like runs can differ several times over from one machine to another.

```
VASP, r²SCAN+U, valence states, Li18ScAlCrGa2FeP12 (F1-1), 36 atoms, 500 eV, 5×3×3 k-points: 27.3 min on 16 virtual CPU cores (AMD EPYC)
VASP, LAK+U, valence states, Li18ScAlCrGa2FeP12 (F1-1), 36 atoms, 500 eV, 5×3×3 k-points: 17.0 min on 16 virtual CPU cores (AMD EPYC)
VASP, r²SCAN, valence states, Li3P, 8 atoms, 500 eV, 8×8×4 k-points: 0.33 min on 16 virtual CPU cores (AMD EPYC)
VASP, LAK, valence states, Li3P, 8 atoms, 500 eV, 8×8×4 k-points: 0.47 min on 16 virtual CPU cores (AMD EPYC)
VASP, r²SCAN, valence states, Li3GaP2, 12 atoms, 500 eV, 5×5×5 k-points: 0.95 min on 16 virtual CPU cores (AMD EPYC)
VASP, LAK, valence states, Li3GaP2, 12 atoms, 500 eV, 5×5×5 k-points: 1.2 min on 16 virtual CPU cores (AMD EPYC)
VASP, r²SCAN, valence states, Li3AlP2, 12 atoms, 500 eV, 5×5×5 k-points: 0.80 min on 16 virtual CPU cores (AMD EPYC)
VASP, LAK, valence states, Li3AlP2, 12 atoms, 500 eV, 5×5×5 k-points: 1.1 min on 16 virtual CPU cores (AMD EPYC)
VASP, r²SCAN, valence states, FeP, 8 atoms, 500 eV, 12×7×7 k-points: 3.0 min on 16 virtual CPU cores (AMD EPYC)
VASP, LAK, valence states, FeP, 8 atoms, 500 eV, 12×7×7 k-points: 2.9 min on 16 virtual CPU cores (AMD EPYC)
VASP, r²SCAN, valence states, CrP, 8 atoms, 500 eV, 11×7×6 k-points: 2.1 min on 16 virtual CPU cores (AMD EPYC)
VASP, LAK, valence states, CrP, 8 atoms, 500 eV, 11×7×6 k-points: 2.7 min on 16 virtual CPU cores (Intel(R) Xeon(R) Processor)
VASP, r²SCAN, valence states, ScP, 2 atoms, 500 eV, 12×12×12 k-points: 0.20 min on 16 virtual CPU cores (AMD EPYC)
VASP, LAK, valence states, ScP, 2 atoms, 500 eV, 12×12×12 k-points: 0.27 min on 16 virtual CPU cores (AMD EPYC)
```

